# Simulated properties of Mg3TeI10, polymorph S8

The nominal charges in Mg3TeI10 are Mg +2, Te +4 and I -1. A structure search gave the polymorphs and their orderings their names. “The learned potential” is the interatomic potential of that search. Our DFT code, like VASP, is a plane-wave DFT code. These logs supplement a report on the compound, whose other calculations supply the inputs that aren't derived here.

S8, an ordered state, as relaxed in r²SCAN+rVV10 with no U, in fractional coordinates:
C2; a 7.224, b 20.879, c 14.027, α 90.0, β 100.1, γ 90.0
Mg 2b 0.000 0.403 0.500
Mg 2b 0.500 0.304 0.500
Mg 2b 0.000 0.204 0.500
Mg 2b 0.000 0.003 0.500
Mg 2a 0.000 0.303 0.000
Mg 2b 0.500 0.104 0.500
Te 2a 0.500 0.189 0.000
Te 2a 0.500 0.417 0.000
I 4c 0.875 0.304 0.621
I 4c 0.627 0.403 0.380
I 4c 0.885 0.004 0.126
I 4c 0.877 0.403 0.123
I 4c 0.360 0.303 0.127
I 4c 0.876 0.204 0.123
I 4c 0.627 0.204 0.380
I 4c 0.384 0.102 0.125
I 4c 0.875 0.103 0.621
I 4c 0.625 0.004 0.379
Mg has 6 I at 2.89–2.94 Å; Te has 6 I at 2.77–3.24 Å.
By those neighbours, the Mg polyhedra share edges with one another and form isolated groups and sheets; the Te polyhedra share edges with one another and form isolated groups. All the bonds between cations and anions together form chains and sheets.

A calculation below may use another cell or other axes, or relax the structure again.

## Charges and bonding of Mg3TeI10 in polymorph S8

It is one ordered structure, in space group C2.

Bader's analysis divides space at the surfaces across which the electron density has no gradient, so that each nucleus has a basin. The basins were found in the density of all electrons, rebuilt from the projector-augmented waves, with the weights of Yu and Trinkle in critic2. The smooth valence density was then added up in them, since a grid can't resolve the cusps at the nuclei.

The cell has 28 atoms, and these vectors in Å, which fix the axes x, y and z and all fractional coordinates: a₁ = (-7.2239, 0.0000, 0.0055); a₂ = (-3.6119, 10.4394, 0.0027); a₃ = (2.4450, 0.0000, -13.8120). The density is that of r²SCAN+rVV10 in VASP at 600 eV, on a 4×3×2 mesh of k-points, and is tabulated on a grid of 128×192×240 points.

```
       N       E                     dE             d eps       ncg     rms          rms(c)
DAV:   1    -0.584852352796E+03   -0.58485E+03   -0.58622E+00  3390   0.730E+00    0.543E+00
DAV:   2    -0.584666735860E+03    0.18562E+00   -0.56881E-01  3795   0.197E+00    0.642E+00
DAV:   3    -0.584665626172E+03    0.11097E-02   -0.69911E-02  4305   0.542E-01    0.506E+00
DAV:   4    -0.584644280331E+03    0.21346E-01   -0.48969E-02  3795   0.560E-01    0.118E+00
DAV:   5    -0.584645504595E+03   -0.12243E-02   -0.15140E-02  4080   0.250E-01    0.478E-01
DAV:   6    -0.584645374065E+03    0.13053E-03   -0.47446E-04  4245   0.545E-02    0.394E-01
DAV:   7    -0.584645228589E+03    0.14548E-03   -0.38692E-04  4245   0.511E-02    0.121E-01
DAV:   8    -0.584645243473E+03   -0.14884E-04   -0.31127E-04  4020   0.380E-02    0.994E-02
DAV:   9    -0.584645238076E+03    0.53974E-05   -0.33327E-05  3780   0.154E-02
   1 F= -.58464524E+03 E0= -.58464524E+03  d E =-.624223E-16
```

This is critic2's table, with the atoms in order of atomic number. Volumes are in bohr³, each of 0.14818 Å³. The last column has the valence electrons in each basin, and the columns cp, ncp and mult, which label the sites, aren't used. Nor are Pop and Lap, the sums of the whole density and its Laplacian, which the cusps spoil.

```
* Integrated atomic properties
# Integrable properties 1 to 4
# Id   cp   ncp   Name  Z   mult     Volume            Pop             Lap          electrons
  1    1    1      Mg   12  --   4.57004105E+01  1.04024600E+01 -2.40967171E-02  3.68231354E-01
  2    2    2      Mg   12  --   4.56700394E+01  1.03660132E+01  6.68484216E-02  3.68425565E-01
  3    3    3      Mg   12  --   4.56942553E+01  1.04974095E+01 -3.23580195E-03  3.68234640E-01
  4    4    4      Mg   12  --   4.57580858E+01  1.03774832E+01 -4.71684304E-02  3.68162430E-01
  5    5    5      Mg   12  --   4.54754988E+01  1.03323238E+01 -3.55999315E-02  3.70431915E-01
  6    6    6      Mg   12  --   4.57675898E+01  1.04329170E+01 -3.24442671E-01  3.68154191E-01
  7    7    7      Te   52  --   1.60472836E+02  5.01227766E+01  1.66482963E-02  5.11435959E+00
  8    8    8      Te   52  --   1.60468171E+02  5.12963106E+01  4.20723626E-02  5.11421226E+00
  9    9    9      I    53  --   3.23771496E+02  5.26899512E+01  2.09450333E-01  7.81267565E+00
  10   10   10     I    53  --   3.23937160E+02  5.31583898E+01  1.55546267E-01  7.81498142E+00
  11   11   11     I    53  --   3.22527120E+02  5.20625269E+01 -2.68700271E-03  7.18391636E+00
  12   12   9      I    53  --   3.23771136E+02  5.26805596E+01  1.72576439E-02  7.81267401E+00
  13   13   12     I    53  --   3.20506687E+02  5.16987231E+01  7.58835528E-01  7.43512757E+00
  14   14   13     I    53  --   3.05373752E+02  5.17578381E+01 -2.02256841E-01  7.47531751E+00
  15   15   14     I    53  --   3.20157881E+02  5.18114264E+01 -2.02957326E+00  7.43423923E+00
  16   16   14     I    53  --   3.20553805E+02  5.18424057E+01  4.96871049E-01  7.43535715E+00
  17   17   15     I    53  --   3.23972365E+02  5.28670270E+01 -2.23842690E-01  7.81495534E+00
  18   18   16     I    53  --   3.22260712E+02  6.05024922E+01  1.86921775E+00  7.18295163E+00
  19   19   11     I    53  --   3.22204459E+02  5.15775703E+01 -2.90160298E-01  7.18325651E+00
  20   20   12     I    53  --   3.20107468E+02  5.16690355E+01 -7.38557854E-01  7.43400340E+00
  21   21   10     I    53  --   3.23948843E+02  5.22185438E+01 -1.76051655E-01  7.81498785E+00
  22   22   13     I    53  --   3.05372748E+02  5.17136962E+01 -2.04674740E-02  7.47531412E+00
  23   23   16     I    53  --   3.22587091E+02  6.05273980E+01  9.01405424E-01  7.18361469E+00
  24   24   15     I    53  --   3.23960776E+02  5.28927354E+01 -5.90290319E-01  7.81494871E+00
  25   25   17     I    53  --   3.26997554E+02  5.24508923E+01  2.91756112E-01  7.81287822E+00
  26   26   18     I    53  --   3.27091102E+02  5.22628239E+01 -5.56374712E-01  7.81286588E+00
  27   27   17     I    53  --   3.26998286E+02  5.25592789E+01  4.28900330E-01  7.81286780E+00
  28   28   18     I    53  --   3.27091322E+02  5.22566209E+01  9.99614856E-03  7.81285480E+00
------------------------------------------------------------------------------------------------
  Sum                            7.02819865E+03  1.22502763E+03 -4.92070339E-10  1.64000000E+02
```

critic2 took 11.2 s, reading the grids included, with 16 threads (Intel(R) Xeon(R) Processor).

The basins hold 164.000 of the cell's 164 valence electrons, and fill 1041.47 of its 1041.47 Å³. An atom's charge is the valence count that the calculation gives it, less the electrons N in its basin. Its radius is that of a sphere of the basin's volume.

| Site | Atoms | Fractional position | Valence | N | Charge (e) | Volume (Å³) | Radius (Å) |
| --- | --- | --- | --- | --- | --- | --- | --- |
| Mg1 | 1 | 0.597 0.807 0.500 | 2 | 0.368 | +1.632 | 6.77 | 1.17 |
| Mg2 | 1 | 0.196 0.607 0.500 | 2 | 0.368 | +1.632 | 6.77 | 1.17 |
| Mg3 | 1 | 0.796 0.408 0.500 | 2 | 0.368 | +1.632 | 6.77 | 1.17 |
| Mg4 | 1 | 0.997 0.006 0.500 | 2 | 0.368 | +1.632 | 6.78 | 1.17 |
| Mg5 | 1 | 0.697 0.606 0.000 | 2 | 0.370 | +1.630 | 6.74 | 1.17 |
| Mg6 | 1 | 0.396 0.208 0.500 | 2 | 0.368 | +1.632 | 6.78 | 1.17 |
| Te1 | 1 | 0.311 0.379 0.000 | 6 | 5.114 | +0.886 | 23.78 | 1.78 |
| Te2 | 1 | 0.083 0.834 0.000 | 6 | 5.114 | +0.886 | 23.78 | 1.78 |
| I1 | 2 | 0.821 0.607 0.379 | 7 | 7.813 | -0.813 | 47.98 | 2.25 |
| I2 | 2 | 0.970 0.807 0.620 | 7 | 7.815 | -0.815 | 48.00 | 2.25 |
| I3 | 2 | 0.111 0.009 0.874 | 7 | 7.184 | -0.184 | 47.77 | 2.25 |
| I4 | 2 | 0.721 0.805 0.877 | 7 | 7.435 | -0.435 | 47.46 | 2.25 |
| I5 | 2 | 0.337 0.606 0.873 | 7 | 7.475 | -0.475 | 45.25 | 2.21 |
| I6 | 2 | 0.920 0.408 0.877 | 7 | 7.435 | -0.435 | 47.47 | 2.25 |
| I7 | 2 | 0.170 0.407 0.620 | 7 | 7.815 | -0.815 | 48.01 | 2.25 |
| I8 | 2 | 0.514 0.204 0.875 | 7 | 7.183 | -0.183 | 47.78 | 2.25 |
| I9 | 2 | 0.022 0.207 0.379 | 7 | 7.813 | -0.813 | 48.46 | 2.26 |
| I10 | 2 | 0.371 0.008 0.621 | 7 | 7.813 | -0.813 | 48.47 | 2.26 |

For an error bar the charges were found again in r²SCAN with lighter settings: 500 eV, a 2×1×1 mesh, a grid of 100×160×200 points and no rVV10.

```
* Integrated atomic properties
# Integrable properties 1 to 4
# Id   cp   ncp   Name  Z   mult     Volume            Pop             Lap          electrons
  1    1    1      Mg   12  --   4.57879338E+01  1.05088153E+01  7.10597602E-01  3.68065729E-01
  2    2    2      Mg   12  --   4.57608477E+01  1.04531018E+01  1.92017317E-01  3.68220059E-01
  3    3    3      Mg   12  --   4.57822881E+01  1.03791162E+01  3.46005301E-01  3.68077833E-01
  4    4    4      Mg   12  --   4.58529255E+01  1.05158127E+01  3.22533165E-01  3.68115120E-01
  5    5    5      Mg   12  --   4.55604495E+01  1.05172748E+01  8.86810313E-02  3.69630045E-01
  6    6    6      Mg   12  --   4.58624722E+01  1.03302281E+01  2.40463682E-01  3.68106198E-01
  7    7    7      Te   52  --   1.60456568E+02  5.06458852E+01  1.64815350E-01  5.11412417E+00
  8    8    8      Te   52  --   1.60452411E+02  4.95285758E+01  1.32522326E-01  5.11395293E+00
  9    9    9      I    53  --   3.23733057E+02  5.53477727E+01  1.36213283E+00  7.81344491E+00
  10   10   10     I    53  --   3.23908441E+02  8.14890890E+01  4.45882955E+00  7.81511955E+00
  11   11   11     I    53  --   3.22602261E+02  5.18960731E+01  1.00744405E+00  7.18239131E+00
  12   12   9      I    53  --   3.23732496E+02  5.60452823E+01 -3.95086668E+00  7.81344280E+00
  13   13   12     I    53  --   3.20516611E+02  5.23309709E+01 -9.12390632E-01  7.43630328E+00
  14   14   13     I    53  --   3.05332425E+02  5.15280158E+01 -3.38216491E-01  7.47540126E+00
  15   15   14     I    53  --   3.20066526E+02  5.25291102E+01  2.77097285E-01  7.43514240E+00
  16   16   14     I    53  --   3.20562790E+02  5.15532367E+01 -4.12113856E-02  7.43651321E+00
  17   17   15     I    53  --   3.23946835E+02  6.60112193E+01  1.51468902E+00  7.81508464E+00
  18   18   16     I    53  --   3.22248300E+02  5.14791877E+01 -1.85064719E+00  7.18126274E+00
  19   19   11     I    53  --   3.22193972E+02  5.22441533E+01 -1.15723846E+00  7.18159532E+00
  20   20   12     I    53  --   3.20016077E+02  5.13675549E+01 -3.83289864E-01  7.43491877E+00
  21   21   10     I    53  --   3.23923603E+02  5.31247630E+01 -3.50515022E-01  7.81512954E+00
  22   22   13     I    53  --   3.05331002E+02  5.15704139E+01 -4.26736551E-01  7.47539550E+00
  23   23   16     I    53  --   3.22661334E+02  5.23421172E+01  6.68645415E-01  7.18206584E+00
  24   24   15     I    53  --   3.23931893E+02  5.29024255E+01 -7.64459472E-01  7.81507844E+00
  25   25   17     I    53  --   3.26947228E+02  5.68248477E+01  1.49470694E+00  7.81336631E+00
  26   26   18     I    53  --   3.27040155E+02  5.44295896E+01 -1.63890255E+00  7.81335980E+00
  27   27   17     I    53  --   3.26947544E+02  5.87175721E+01 -1.76627019E+00  7.81334688E+00
  28   28   18     I    53  --   3.27040206E+02  5.37781653E+01  5.99563641E-01  7.81334461E+00
------------------------------------------------------------------------------------------------
  Sum                            7.02819865E+03  1.27039037E+03 -2.63249533E-10  1.63999999E+02
```

critic2 took 6.9 s, reading the grids included, with 16 threads (AMD EPYC).

Then they were found with those settings in the hybrid HSE06.

```
       N       E                     dE             d eps       ncg     rms          rms(c)
DAV:   1    -0.795182492569E+02   -0.79518E+02   -0.32913E+00   540   0.569E+00    0.872E-01
DAV:   2    -0.795433552977E+02   -0.25106E-01   -0.14846E-01   690   0.859E-01    0.742E-01
DAV:   3    -0.795388574098E+02    0.44979E-02   -0.10385E-02   750   0.240E-01    0.582E-01
DAV:   4    -0.795364463828E+02    0.24110E-02   -0.32871E-03   630   0.123E-01    0.431E-01
DAV:   5    -0.795354255344E+02    0.10208E-02   -0.13945E-03   540   0.765E-02    0.323E-01
DAV:   6    -0.795349210490E+02    0.50449E-03   -0.42519E-04   450   0.475E-02    0.244E-01
DAV:   7    -0.795346594346E+02    0.26161E-03   -0.21619E-04   360   0.375E-02    0.184E-01
DAV:   8    -0.795345232776E+02    0.13616E-03   -0.11540E-04   420   0.298E-02    0.138E-01
DAV:   9    -0.795344510351E+02    0.72242E-04   -0.68183E-05   360   0.242E-02    0.104E-01
DAV:  10    -0.795344119947E+02    0.39040E-04   -0.44344E-05   390   0.205E-02    0.781E-02
DAV:  11    -0.795343904555E+02    0.21539E-04   -0.31128E-05   360   0.176E-02    0.586E-02
DAV:  12    -0.795343779263E+02    0.12529E-04   -0.22916E-05   390   0.150E-02    0.440E-02
DAV:  13    -0.795343701526E+02    0.77737E-05   -0.16807E-05   360   0.130E-02    0.330E-02
DAV:  14    -0.795343648457E+02    0.53070E-05   -0.12542E-05   360   0.111E-02
   1 F= -.79534365E+02 E0= -.79534365E+02  d E =-.372805E-12
```

```
* Integrated atomic properties
# Integrable properties 1 to 4
# Id   cp   ncp   Name  Z   mult     Volume            Pop             Lap          electrons
  1    1    1      Mg   12  --   4.64572073E+01  1.05265245E+01  7.15630422E-01  3.84520652E-01
  2    2    2      Mg   12  --   4.64301199E+01  1.04707200E+01  2.20910871E-01  3.84585262E-01
  3    3    3      Mg   12  --   4.64513275E+01  1.03968195E+01  3.43980340E-01  3.84531606E-01
  4    4    4      Mg   12  --   4.65222067E+01  1.05335044E+01  3.76881368E-01  3.84554187E-01
  5    5    5      Mg   12  --   4.62128582E+01  1.05343110E+01  1.61970134E-01  3.85688776E-01
  6    6    6      Mg   12  --   4.65323466E+01  1.03479173E+01  2.69780840E-01  3.84550482E-01
  7    7    7      Te   52  --   1.59811368E+02  5.06128404E+01  5.87911234E-02  5.08162049E+00
  8    8    8      Te   52  --   1.59805646E+02  4.94954940E+01  2.35323487E-02  5.08140637E+00
  9    9    9      I    53  --   3.23347232E+02  5.53397977E+01  1.23604764E+00  7.80478815E+00
  10   10   10     I    53  --   3.23507202E+02  8.14804431E+01  3.90157562E+00  7.80585701E+00
  11   11   11     I    53  --   3.22265885E+02  5.18920298E+01  1.05982179E+00  7.17983009E+00
  12   12   9      I    53  --   3.23346786E+02  5.60373132E+01 -3.76834269E+00  7.80478775E+00
  13   13   12     I    53  --   3.20607645E+02  5.23344797E+01 -1.04818345E+00  7.44107868E+00
  14   14   13     I    53  --   3.06207835E+02  5.15488328E+01 -2.08665110E-01  7.49729009E+00
  15   15   14     I    53  --   3.20135658E+02  5.25325116E+01  3.07412114E-01  7.43981236E+00
  16   16   14     I    53  --   3.20652391E+02  5.15566993E+01 -9.99875221E-02  7.44126273E+00
  17   17   15     I    53  --   3.23545562E+02  6.60025974E+01  1.54350202E+00  7.80581993E+00
  18   18   16     I    53  --   3.21891600E+02  5.14751129E+01 -1.84795861E+00  7.17864035E+00
  19   19   11     I    53  --   3.21839497E+02  5.22401610E+01 -1.16554271E+00  7.17899430E+00
  20   20   12     I    53  --   3.20086949E+02  5.13709739E+01 -3.33372769E-01  7.43961614E+00
  21   21   10     I    53  --   3.23522068E+02  5.31161504E+01 -2.24457230E-01  7.80586035E+00
  22   22   13     I    53  --   3.06206355E+02  5.15912405E+01 -3.70404040E-01  7.49728485E+00
  23   23   16     I    53  --   3.22322790E+02  5.23381237E+01  6.22282399E-01  7.17948483E+00
  24   24   15     I    53  --   3.23530661E+02  5.28938139E+01 -6.84943822E-01  7.80581740E+00
  25   25   17     I    53  --   3.26693169E+02  5.68177229E+01  1.39140066E+00  7.80559082E+00
  26   26   18     I    53  --   3.26786647E+02  5.44224655E+01 -1.33563428E+00  7.80558684E+00
  27   27   17     I    53  --   3.26693297E+02  5.87104527E+01 -1.70510305E+00  7.80557052E+00
  28   28   18     I    53  --   3.26786343E+02  5.37710305E+01  5.59075585E-01  7.80556817E+00
------------------------------------------------------------------------------------------------
  Sum                            7.02819865E+03  1.27039008E+03 -1.74050552E-10  1.63999999E+02
```

The error bar is the root of the sum of the squares of the two changes in each element's mean. It covers the settings and the choice between these two functionals, and not the choice of how to divide space.

| Element | First run (e) | Lighter settings (e) | HSE06 (e) | ± |
| --- | --- | --- | --- | --- |
| Mg | +1.631 | +1.632 | +1.615 | 0.016 |
| Te | +0.886 | +0.886 | +0.918 | 0.033 |
| I | -0.578 | -0.578 | -0.576 | 0.002 |

Hirshfeld's rule divides space otherwise. It shares the density at each point among the atoms in proportion to their free, neutral densities, and usually gives smaller charges. Here it was applied to the smooth valence density of the first run.

```
* Integrated atomic properties
# Integrable properties 1 to 4
# Id   cp   ncp   Name  Z   mult     Volume            Pop             Lap          electrons
  1    1    1      Mg   12  --   1.50978172E+02  1.18153010E+01  1.74946345E+00  1.76226975E+00
  2    2    2      Mg   12  --   1.50786127E+02  1.17802117E+01  1.75032450E+00  1.76377414E+00
  3    3    3      Mg   12  --   1.50933719E+02  1.19103005E+01  1.74941106E+00  1.76232121E+00
  4    4    4      Mg   12  --   1.51148091E+02  1.17907724E+01  1.74975242E+00  1.76266054E+00
  5    5    5      Mg   12  --   1.54234570E+02  1.17714743E+01  1.82253196E+00  1.78993817E+00
  6    6    6      Mg   12  --   1.51194064E+02  1.18461021E+01  1.74992229E+00  1.76255083E+00
  7    7    7      Te   52  --   2.03036773E+02  5.06721098E+01  7.28283897E-01  5.66954708E+00
  8    8    8      Te   52  --   2.03010926E+02  5.18457134E+01  7.20149607E-01  5.66946446E+00
  9    9    9      I    53  --   2.71728602E+02  5.19856764E+01 -8.72405842E-01  7.11778335E+00
  10   10   10     I    53  --   2.73205501E+02  5.24524020E+01 -8.65495197E-01  7.11847160E+00
  11   11   11     I    53  --   3.11899357E+02  5.19410108E+01 -1.55456697E-01  7.06071850E+00
  12   12   9      I    53  --   2.71728467E+02  5.19762851E+01 -8.72473136E-01  7.11778212E+00
  13   13   12     I    53  --   2.94408365E+02  5.13691708E+01 -4.22709393E-01  7.10787550E+00
  14   14   13     I    53  --   2.77175796E+02  5.13760285E+01 -5.01305368E-01  7.09637820E+00
  15   15   14     I    53  --   2.94418835E+02  5.14827303E+01 -4.23221376E-01  7.10786574E+00
  16   16   14     I    53  --   2.94418754E+02  5.15126136E+01 -4.23064794E-01  7.10786920E+00
  17   17   15     I    53  --   2.73224868E+02  5.21610047E+01 -8.65004246E-01  7.11841115E+00
  18   18   16     I    53  --   3.11971293E+02  6.03818294E+01 -1.59263689E-01  7.06060806E+00
  19   19   11     I    53  --   3.11899468E+02  5.14567100E+01 -1.55457262E-01  7.06071889E+00
  20   20   12     I    53  --   2.94408220E+02  5.13405892E+01 -4.22788339E-01  7.10787602E+00
  21   21   10     I    53  --   2.73205463E+02  5.15125501E+01 -8.64613156E-01  7.11847206E+00
  22   22   13     I    53  --   2.77175921E+02  5.13318912E+01 -5.01386250E-01  7.09637950E+00
  23   23   16     I    53  --   3.11971282E+02  6.04060730E+01 -1.59319434E-01  7.06060405E+00
  24   24   15     I    53  --   2.73224711E+02  5.21867176E+01 -8.65136478E-01  7.11840909E+00
  25   25   17     I    53  --   2.74162617E+02  5.17490326E+01 -8.72624428E-01  7.12027840E+00
  26   26   18     I    53  --   2.74243091E+02  5.15610477E+01 -8.72653289E-01  7.12034836E+00
  27   27   17     I    53  --   2.74162536E+02  5.18574272E+01 -8.72746138E-01  7.12027679E+00
  28   28   18     I    53  --   2.74243061E+02  5.15548537E+01 -8.72714653E-01  7.12034705E+00
------------------------------------------------------------------------------------------------
  Sum                            7.02819865E+03  1.22502763E+03  3.90808275E-10  1.64000000E+02
```

critic2 took 16.6 s, reading the grids included, with 16 threads (Intel(R) Xeon(R) Processor).

| Element | Valence | Mean N | Hirshfeld charge (e) | Bader charge (e) |
| --- | --- | --- | --- | --- |
| Mg | 2 | 1.767 | +0.233 | +1.631 |
| Te | 6 | 5.670 | +0.330 | +0.886 |
| I | 7 | 7.103 | -0.103 | -0.578 |

The nominal charges are oxidation states that were assumed with the composition, and not calculated, so they need not be this structure's. Against them the mean Bader charges are Mg +1.63 for +2 (82%), Te +0.89 for +4 (22%) and I -0.58 for -1 (58%).

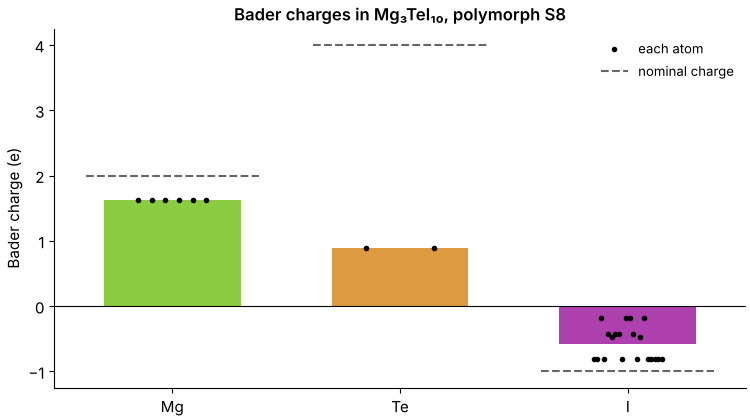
The Bader charge of each atom (dots) and each element's mean (bars), with the assumed nominal charges (dashed).

Neighbours are pairs with no third atom in the sphere that they span, and within 1.2 times either atom's nearest distance, with each distance scaled by the two covalent radii. A contact with under a fifth of the density of the densest one between the same elements is left out, as is one whose line dips twice. Along each pair's straight line the density of all electrons was interpolated, and its least value found. That lies close to the bond critical point of an unbent bond. It is low where closed shells touch, and higher where electrons are shared. Its place divides the distance into two radii.

| Pair | Distance (Å) | In the cell | Least density (e/Å³) | First radius (Å) | Second radius (Å) |
| --- | --- | --- | --- | --- | --- |
| Te1–I8 | 2.767 | 2 | 0.469 | 1.36 | 1.41 |
| Te2–I3 | 2.767 | 2 | 0.468 | 1.36 | 1.41 |
| Te1–I6 | 2.972 | 2 | 0.336 | 1.43 | 1.55 |
| Te2–I4 | 2.972 | 2 | 0.336 | 1.43 | 1.55 |
| Te1–I5 | 3.236 | 2 | 0.211 | 1.55 | 1.68 |
| Te2–I5 | 3.236 | 2 | 0.211 | 1.55 | 1.68 |
| Mg5–I5 | 2.886 | 2 | 0.147 | 1.01 | 1.88 |
| Mg1–I2 | 2.917 | 2 | 0.139 | 1.02 | 1.90 |
| Mg3–I7 | 2.917 | 2 | 0.139 | 1.02 | 1.90 |
| Mg4–I2 | 2.918 | 2 | 0.139 | 1.02 | 1.90 |
| Mg6–I7 | 2.918 | 2 | 0.139 | 1.02 | 1.90 |
| Mg2–I2 | 2.921 | 2 | 0.138 | 1.02 | 1.90 |
| Mg2–I7 | 2.922 | 2 | 0.138 | 1.02 | 1.90 |
| Mg1–I1 | 2.924 | 2 | 0.137 | 1.02 | 1.90 |
| Mg3–I1 | 2.924 | 2 | 0.137 | 1.02 | 1.90 |
| Mg4–I9 | 2.931 | 2 | 0.135 | 1.03 | 1.91 |
| Mg6–I10 | 2.932 | 2 | 0.135 | 1.03 | 1.91 |
| Mg4–I10 | 2.933 | 2 | 0.135 | 1.03 | 1.91 |
| Mg6–I9 | 2.933 | 2 | 0.134 | 1.03 | 1.91 |
| Mg2–I1 | 2.934 | 2 | 0.135 | 1.03 | 1.91 |
| Mg1–I10 | 2.937 | 2 | 0.133 | 1.03 | 1.91 |
| Mg3–I9 | 2.937 | 2 | 0.134 | 1.03 | 1.91 |
| Mg5–I6 | 2.938 | 2 | 0.134 | 1.03 | 1.91 |
| Mg5–I4 | 2.939 | 2 | 0.133 | 1.03 | 1.91 |

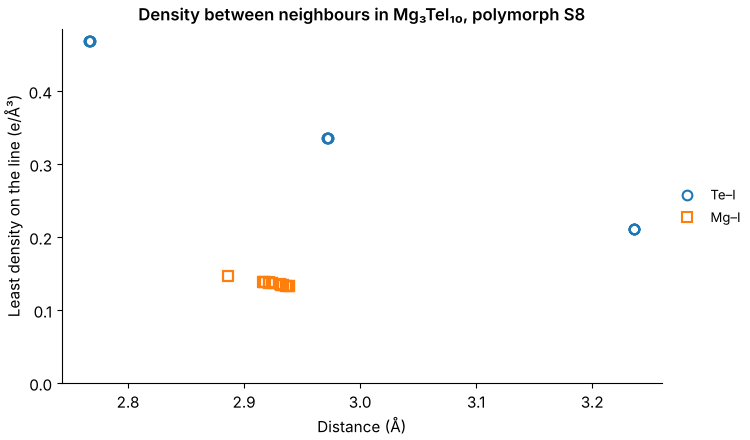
The least electron density on the straight line between each pair of neighbours, against their distance.

This is the density in e/Å³ along the densest contact of each pair of elements, against the share of the way from the first atom to the second.

| Share | Te–I, 2.77 Å | Mg–I, 2.89 Å |
| --- | --- | --- |
| 0.15 | 22.9 | 5.6 |
| 0.20 | 8.02 | 1.5 |
| 0.25 | 2.7 | 0.445 |
| 0.30 | 1.2 | 0.19 |
| 0.35 | 0.733 | 0.147 |
| 0.40 | 0.555 | 0.164 |
| 0.45 | 0.482 | 0.209 |
| 0.50 | 0.47 | 0.279 |
| 0.55 | 0.508 | 0.381 |
| 0.60 | 0.604 | 0.529 |
| 0.65 | 0.789 | 0.749 |
| 0.70 | 1.2 | 1.13 |
| 0.75 | 2.52 | 2.14 |
| 0.80 | 7.58 | 6.17 |
| 0.85 | 23.5 | 20.6 |

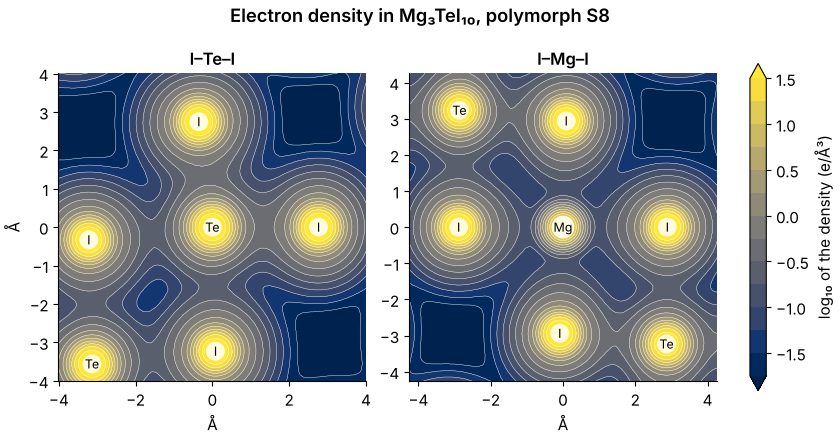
The density of all electrons in planes through I–Te–I and I–Mg–I, with contours a quarter of a decade apart. Atoms within 0.35 Å of a plane are labelled.

The electron localisation function, ELF, is near 1 where electrons pair, 0.5 in a uniform gas, and near 0 between closed shells. It was found from the smooth valence orbitals on a grid of 48×70×84 points, so it is only qualitative near a nucleus, and means nothing inside the cores. These are its values along the same lines.

| Share | Te–I | Mg–I |
| --- | --- | --- |
| 0.25 | 0.82 | 0.28 |
| 0.30 | 0.82 | 0.52 |
| 0.35 | 0.80 | 0.69 |
| 0.40 | 0.77 | 0.79 |
| 0.45 | 0.73 | 0.84 |
| 0.50 | 0.71 | 0.87 |
| 0.55 | 0.72 | 0.89 |
| 0.60 | 0.74 | 0.90 |
| 0.65 | 0.74 | 0.90 |
| 0.70 | 0.72 | 0.89 |
| 0.75 | 0.68 | 0.86 |

| Pair | Mean ELF where the density is least |
| --- | --- |
| Te–I | 0.56 |
| Mg–I | 0.67 |

Only the outer shell of Mg counts in this ELF, which raises it beside that element even where a bond is ionic. A high value there doesn't show covalent bonding.

Its maxima above 0.6 that lie over 0.45 Å from every nucleus mark bonding pairs, lone pairs, or the closed outer shell of an anion or a cation. One this close to a heavy atom can lie inside its core. In a void with almost no density the function is unreliable. Those over 0.5 Å beyond the nearest atom's covalent radius aren't listed. This is the highest beside each site.

| Nearest site | ELF | Fractional position | Distance (Å) | Next nearest | Its distance (Å) |
| --- | --- | --- | --- | --- | --- |
| I3 | 0.92 | 0.146 0.071 0.917 | 0.96 | Te2 | 3.13 |
| I8 | 0.92 | 0.208 0.157 0.083 | 0.97 | Te1 | 3.12 |
| I4 | 0.92 | 0.458 0.757 0.179 | 1.01 | Te2 | 3.27 |
| I6 | 0.92 | 0.938 0.457 0.821 | 1.02 | Te1 | 3.26 |
| Te1 | 0.92 | 0.292 0.443 0.976 | 0.76 | I5 | 2.51 |
| Te2 | 0.92 | 0.125 0.771 0.976 | 0.74 | I5 | 2.54 |
| I2 | 0.91 | 0.208 0.800 0.310 | 0.98 | I5 | 3.50 |
| I7 | 0.91 | 0.396 0.414 0.310 | 0.98 | I5 | 3.47 |
| I1 | 0.91 | 0.604 0.600 0.690 | 0.97 | I5 | 3.45 |
| I9 | 0.91 | 0.000 0.200 0.310 | 0.97 | I3 | 3.41 |
| I10 | 0.91 | 0.396 0.014 0.690 | 0.97 | I8 | 3.40 |
| I5 | 0.91 | 0.271 0.600 0.810 | 0.94 | I7 | 3.44 |

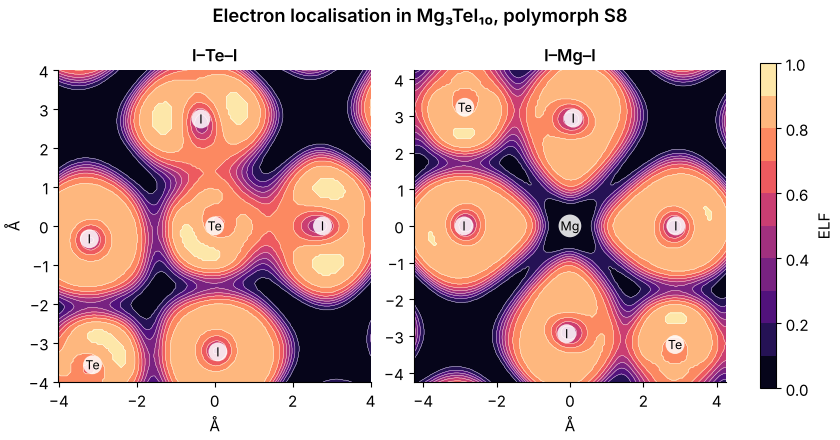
The electron localisation function of the valence electrons in planes through I–Te–I and I–Mg–I. Atoms within 0.35 Å of a plane are labelled, and values inside their cores mean nothing. Any specks or ragged edges where the density is low are numerical noise.

VASP averages an electron's electrostatic energy in the smooth density over a small sphere round each nucleus. Between atoms of one element, a lower energy tends to bind the core electrons more tightly. It isn't a core level, which also feels exchange and correlation, and the true shape of the atom's own shells inside its sphere. So calculated core levels can split by more or less. These are VASP's values in eV, with the atoms in order of atomic number.

```
 average (electrostatic) potential at core
       1 -42.4800       2 -42.4553       3 -42.4799       4 -42.4938       5 -42.2665
       6 -42.4946       7 -98.4160       8 -98.4165       9 -97.4848      10 -97.4757
      11 -97.6629      12 -97.4848      13 -97.4519      14 -97.6589      15 -97.4524
      16 -97.4524      17 -97.4762      18 -97.6636      19 -97.6629      20 -97.4519
      21 -97.4757      22 -97.6589      23 -97.6636      24 -97.4762      25 -97.5155
      26 -97.5151      27 -97.5155      28 -97.5151
```

| Site | Energy at the core (eV) | Below the element's mean (eV) | Madelung potential of the Bader charges (V) | Of the nominal charges (V) |
| --- | --- | --- | --- | --- |
| Mg1 | -42.480 | +0.03 | -9.41 | -13.01 |
| Mg2 | -42.455 | +0.01 | -9.34 | -12.67 |
| Mg3 | -42.480 | +0.03 | -9.40 | -13.01 |
| Mg4 | -42.494 | +0.05 | -9.47 | -13.44 |
| Mg5 | -42.267 | -0.18 | -10.30 | -11.00 |
| Mg6 | -42.495 | +0.05 | -9.47 | -13.43 |
| Te1 | -98.416 | 0.00 | -6.51 | -22.97 |
| Te2 | -98.416 | 0.00 | -6.51 | -22.97 |
| I1 | -97.485 | -0.05 | +8.34 | +9.02 |
| I2 | -97.476 | -0.06 | +8.33 | +9.00 |
| I3 | -97.663 | +0.13 | -0.27 | +6.48 |
| I4 | -97.452 | -0.08 | +2.92 | +9.11 |
| I5 | -97.659 | +0.12 | +3.91 | +12.25 |
| I6 | -97.452 | -0.08 | +2.92 | +9.12 |
| I7 | -97.476 | -0.06 | +8.33 | +9.01 |
| I8 | -97.664 | +0.13 | -0.27 | +6.49 |
| I9 | -97.516 | -0.02 | +8.09 | +7.94 |
| I10 | -97.515 | -0.02 | +8.09 | +7.94 |

The Madelung potentials are Ewald sums over point charges at the other nuclei. A higher one binds electrons more tightly, but it leaves out the atom's own charge and the shapes of its neighbours, so it need not follow small shifts. Their energy, E = ½ Σ qV, is -3.23 eV per atom with the Bader charges and -9.10 with the nominal ones.

## Thermal expansion and heat capacity of polymorph S8

The phonons here are calculated in the learned interatomic potential that was used for the structure search.

A harmonic crystal doesn't expand. A real one does because its frequencies change with strain, so that straining it can lower the phonons' free energy at the cost of some elastic energy. Two routes are taken. The first expands to first order about the static structure, which gives every direction. The second finds the least of the free energy over several volumes, which also gives the bulk modulus against temperature, but it keeps the static shape of the cell at each volume. Neither includes the change of frequency that the phonons' own amplitudes bring.

### Polymorph S8

The structure (C2, 28 atoms) was taken from DFT and relaxed again in the learned potential, since phonons need a structure at rest in the forces that are used. Its volume went from 37.195 to 36.149 Å³ per atom, a change of −2.8%, and the furthest that an atom moved within the cell was 0.035 Å. The conventional cell is then a = 7.166, b = 20.704 and c = 13.858 Å, with α = 90.0°, β = 100.1° and γ = 90.0°.

The force constants come from moving each of the 28 atoms of the primitive cell by ±0.02 Å along three axes, in a supercell of 140 atoms whose shortest repeat is 18.1 Å. On a mesh of 12×8×6 wave vectors, which avoids Γ, the frequencies reach 8.34 THz and average 3.15 THz. As interpolated, the lowest is imaginary, at 0.06i THz, and the 0.02% of the modes that are imaginary or under 0.1 THz are left out of every sum.

The softest interpolated modes were calculated again in supercells that hold their wave vectors, which are given in the conventional cell's reciprocal axes.

| q | Atoms in the supercell | Lowest mode as interpolated (THz) | Calculated directly (THz) |
| --- | --- | --- | --- |
| (1/9, −1/27, −2/27) | 756 | 0.07i | 0.17 |

The mesh's modes are spread as follows, per atom of the crystal. Each mode is divided among the elements by their shares of its kinetic energy.

| Frequency (THz) | All | Mg | Te | I |
| --- | --- | --- | --- | --- |
| 0.00 to 0.28 | 0.0053 | 0.0003 | 0.0005 | 0.0046 |
| 0.28 to 0.56 | 0.0299 | 0.0011 | 0.0034 | 0.0253 |
| 0.56 to 0.83 | 0.0805 | 0.0028 | 0.0088 | 0.0689 |
| 0.83 to 1.11 | 0.1544 | 0.0047 | 0.0093 | 0.1403 |
| 1.11 to 1.39 | 0.1997 | 0.0055 | 0.0115 | 0.1827 |
| 1.39 to 1.67 | 0.2369 | 0.0083 | 0.0147 | 0.2139 |
| 1.67 to 1.95 | 0.2045 | 0.0119 | 0.0044 | 0.1882 |
| 1.95 to 2.22 | 0.3810 | 0.0083 | 0.0123 | 0.3603 |
| 2.22 to 2.50 | 0.2784 | 0.0073 | 0.0081 | 0.2630 |
| 2.50 to 2.78 | 0.1226 | 0.0041 | 0.0064 | 0.1121 |
| 2.78 to 3.06 | 0.1884 | 0.0040 | 0.0101 | 0.1743 |
| 3.06 to 3.34 | 0.1899 | 0.0006 | 0.0010 | 0.1883 |
| 3.34 to 3.61 | 0.0784 | 0.0020 | 0.0037 | 0.0728 |
| 3.61 to 3.89 | 0.0223 | 0.0046 | 0.0095 | 0.0082 |
| 3.89 to 4.17 | 0.0148 | 0.0023 | 0.0075 | 0.0050 |
| 4.17 to 4.45 | 0.0150 | 0.0013 | 0.0088 | 0.0049 |
| 4.45 to 4.72 | 0.0064 | 0.0007 | 0.0037 | 0.0020 |
| 4.72 to 5.00 | 0.0198 | 0.0004 | 0.0099 | 0.0095 |
| 5.00 to 5.28 | 0.1737 | 0.0899 | 0.0357 | 0.0482 |
| 5.28 to 5.56 | 0.1489 | 0.1002 | 0.0210 | 0.0278 |
| 5.56 to 5.84 | 0.0562 | 0.0379 | 0.0087 | 0.0095 |
| 5.84 to 6.11 | 0.0844 | 0.0716 | 0.0043 | 0.0085 |
| 6.11 to 6.39 | 0.0587 | 0.0457 | 0.0065 | 0.0064 |
| 6.39 to 6.67 | 0.0215 | 0.0192 | 0.0003 | 0.0020 |
| 6.67 to 6.95 | 0.0283 | 0.0259 | 0.0002 | 0.0021 |
| 6.95 to 7.23 | 0.0650 | 0.0565 | 0.0033 | 0.0052 |
| 7.23 to 7.50 | 0.0570 | 0.0529 | 0.0003 | 0.0038 |
| 7.50 to 7.78 | 0.0533 | 0.0500 | 0.0002 | 0.0032 |
| 7.78 to 8.06 | 0.0196 | 0.0183 | 0.0001 | 0.0012 |
| 8.06 to 8.34 | 0.0052 | 0.0047 | 0.0000 | 0.0005 |

#### Heat capacity and entropy

With x = hν/kT, a mode adds k·x²eˣ/(eˣ − 1)² to the heat capacity, k[x/(eˣ − 1) − ln(1 − e⁻ˣ)] to the entropy, and hν/2 + kT ln(1 − e⁻ˣ) to the free energy. These are averaged over the mesh, and given per atom. The mean square frequency is 13.68 THz², which corresponds to a Debye temperature of (h/k)·√(5⟨ν²⟩/3) = 229 K.

| T (K) | Free energy (meV) | Energy (meV) | Entropy (k) | Cv (k) | Cv (J/(g K)) |
| --- | --- | --- | --- | --- | --- |
| 0 | 19.54 | 19.54 | 0.0000 | 0.0000 | 0.0000 |
| 30 | 19.07 | 20.52 | 0.5638 | 1.0112 | 0.0801 |
| 40 | 18.43 | 21.56 | 0.9072 | 1.3776 | 0.1091 |
| 50 | 17.50 | 22.87 | 1.2464 | 1.6616 | 0.1316 |
| 75 | 13.96 | 27.02 | 2.0196 | 2.1407 | 0.1696 |
| 100 | 8.89 | 31.96 | 2.6773 | 2.4206 | 0.1917 |
| 125 | 2.50 | 37.37 | 3.2372 | 2.5905 | 0.2052 |
| 150 | −5.01 | 43.07 | 3.7197 | 2.6982 | 0.2137 |
| 200 | −22.82 | 54.99 | 4.5146 | 2.8191 | 0.2233 |
| 250 | −43.68 | 67.28 | 5.1510 | 2.8804 | 0.2282 |
| 300 | −67.05 | 79.78 | 5.6795 | 2.9154 | 0.2309 |
| 350 | −92.52 | 92.39 | 6.1306 | 2.9371 | 0.2326 |
| 400 | −119.80 | 105.08 | 6.5238 | 2.9514 | 0.2338 |
| 450 | −148.67 | 117.81 | 6.8721 | 2.9613 | 0.2346 |
| 500 | −178.96 | 130.59 | 7.1844 | 2.9684 | 0.2351 |
| 600 | −243.28 | 156.21 | 7.7266 | 2.9778 | 0.2359 |
| 700 | −311.89 | 181.90 | 8.1861 | 2.9835 | 0.2363 |
| 800 | −384.19 | 207.63 | 8.5847 | 2.9873 | 0.2366 |
| 900 | −459.71 | 233.38 | 8.9367 | 2.9898 | 0.2368 |
| 1000 | −538.11 | 259.16 | 9.2518 | 2.9917 | 0.2370 |

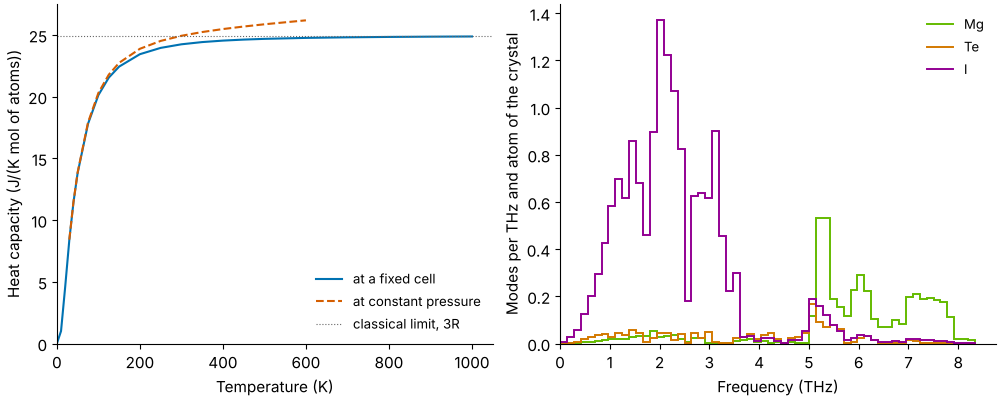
The lattice's heat capacity in S8 (left), and the density of the phonons from which it comes, divided among the elements by their shares of each mode's kinetic energy (right). The curve at constant pressure ends before the strain from warming passes 1.7% in the mean or 3% in one direction.

#### Stiffness

The cell was strained by ±0.6% in each of the six Voigt directions, with shears as engineering strains, and its atoms were relaxed each time. x, y and z are the Cartesian axes in which the conventional cell's unit vectors are a = (1.000, 0.000, 0.000), b = (0.000, 1.000, 0.000), c = (−0.174, 0.000, 0.985). Stresses are in GPa, and positive in tension.

| Strain | xx | yy | zz | yz | xz | xy | Energy (meV/atom) | Largest shift (Å) |
| --- | --- | --- | --- | --- | --- | --- | --- | --- |
| +xx | 0.241 | 0.071 | 0.034 | 0.000 | −0.006 | 0.000 | 0.165 | 0.009 |
| −xx | −0.252 | −0.075 | −0.036 | 0.000 | 0.006 | 0.000 | 0.170 | 0.009 |
| +yy | 0.071 | 0.230 | 0.037 | 0.000 | 0.006 | 0.000 | 0.158 | 0.011 |
| −yy | −0.074 | −0.245 | −0.039 | 0.000 | −0.007 | 0.000 | 0.165 | 0.010 |
| +zz | 0.033 | 0.036 | 0.133 | 0.000 | 0.001 | 0.000 | 0.093 | 0.008 |
| −zz | −0.037 | −0.040 | −0.147 | 0.000 | −0.001 | 0.000 | 0.099 | 0.008 |
| +yz | 0.000 | 0.000 | −0.002 | 0.032 | −0.001 | 0.007 | 0.023 | 0.009 |
| −yz | 0.000 | 0.000 | −0.002 | −0.032 | −0.001 | −0.007 | 0.023 | 0.009 |
| +xz | −0.006 | 0.006 | −0.001 | 0.000 | 0.031 | 0.000 | 0.022 | 0.009 |
| −xz | 0.005 | −0.007 | −0.002 | 0.000 | −0.029 | 0.000 | 0.021 | 0.010 |
| +xy | −0.002 | −0.001 | 0.000 | 0.007 | 0.000 | 0.087 | 0.060 | 0.008 |
| −xy | −0.002 | −0.001 | 0.000 | −0.007 | 0.000 | −0.087 | 0.060 | 0.008 |

Each column of the stiffness is the difference between two such stresses over 0.012. So C₁₁ = (0.241 − (−0.252))/0.012 = 41.1 GPa. Making the matrix symmetric and giving it the relaxed structure's symmetry changes no entry by more than 0.1 GPa.

| C (GPa) | xx | yy | zz | yz | xz | xy |
| --- | --- | --- | --- | --- | --- | --- |
| xx | 41.1 | 12.1 | 5.9 | 0.0 | −0.9 | 0.0 |
| yy | 12.1 | 39.6 | 6.3 | 0.0 | 1.1 | 0.0 |
| zz | 5.9 | 6.3 | 23.3 | 0.0 | 0.1 | 0.0 |
| yz | 0.0 | 0.0 | 0.0 | 5.4 | 0.0 | 1.1 |
| xz | −0.9 | 1.1 | 0.1 | 0.0 | 5.0 | 0.0 |
| xy | 0.0 | 0.0 | 0.0 | 1.1 | 0.0 | 14.6 |

Its least eigenvalue is 5.0 GPa, so it resists every strain. Its inverse is the compliance S, and one over the sum of S's upper left nine entries is the static bulk modulus under even pressure, 15.4 GPa.

#### Grüneisen parameters

The force constants were calculated again in each of the twelve strained cells. A mode with eigenvector e and angular frequency ω then has γᵢ = −⟨e|∂D/∂εᵢ|e⟩/(2ω²) = −∂ln ω/∂εᵢ, where D is the dynamical matrix, and its volume parameter is the mean of γ along x, y and z. The optical modes at Γ are these. Each tensor is given the relaxed structure's symmetry, since a supercell can have less. Modes within 0.005 THz share their mean. No separate long-range electric term is added to the phonons, so the splitting of longitudinal from transverse optical modes is missing at Γ and rough near it.

| Mode | THz | Mostly | γ xx | γ yy | γ zz | γ volume |
| --- | --- | --- | --- | --- | --- | --- |
| 4 | 0.48 | I 87% | 2.71 | 2.35 | 9.03 | 4.70 |
| 5 | 0.51 | I 87% | 2.39 | 2.27 | 9.17 | 4.61 |
| 6 | 0.94 | I 92% | 2.34 | 1.94 | 4.06 | 2.78 |
| 7 | 1.08 | I 95% | 2.67 | 2.66 | 2.96 | 2.76 |
| 8 | 1.08 | I 85% | 2.67 | 2.66 | 2.96 | 2.76 |
| 9 | 1.10 | I 90% | 2.88 | 2.50 | 6.24 | 3.87 |
| 10 | 1.23 | I 99% | 2.18 | 1.63 | 1.97 | 1.93 |
| 11 | 1.28 | I 95% | 3.07 | 2.13 | 0.76 | 1.99 |
| 12 | 1.28 | I 99% | 3.07 | 2.13 | 0.76 | 1.99 |
| 13 | 1.28 | I 94% | 3.07 | 2.13 | 0.76 | 1.99 |
| 14 | 1.40 | I 89% | 0.43 | 2.13 | 1.54 | 1.37 |
| 15 | 1.44 | I 90% | 0.53 | 1.64 | 2.16 | 1.44 |
| 16 | 1.55 | I 86% | 0.75 | 1.77 | 1.52 | 1.35 |
| 17 | 1.57 | I 78% | 1.36 | 2.44 | 1.13 | 1.64 |
| 18 | 1.58 | I 89% | 1.18 | 1.78 | 0.41 | 1.12 |
| 19 | 1.62 | I 97% | 2.09 | 3.12 | 0.65 | 1.95 |
| 20 | 1.82 | I 98% | 1.30 | 0.19 | 0.69 | 0.73 |
| 21 | 1.87 | I 96% | 0.68 | −0.09 | 0.63 | 0.41 |
| 22 | 1.88 | I 94% | 2.18 | 1.13 | 0.24 | 1.18 |
| 23 | 1.89 | I 89% | 1.69 | 0.55 | 0.11 | 0.78 |
| 24 | 1.90 | I 94% | 2.20 | 1.08 | 0.48 | 1.25 |
| 25 | 1.93 | I 89% | 1.71 | 0.81 | 0.50 | 1.01 |
| 26 | 1.94 | I 100% | 0.75 | 0.80 | 0.96 | 0.84 |
| 27 | 1.94 | I 100% | 0.75 | 0.80 | 0.96 | 0.84 |
| 28 | 1.96 | I 80% | 0.10 | 0.57 | 0.76 | 0.48 |
| 29 | 2.01 | I 97% | 0.83 | 0.96 | 1.16 | 0.98 |
| 30 | 2.03 | I 83% | 0.20 | 1.08 | −0.04 | 0.41 |
| 31 | 2.07 | I 96% | 0.93 | 2.08 | 0.41 | 1.14 |
| 32 | 2.16 | I 98% | 1.66 | 1.05 | 0.62 | 1.11 |
| 33 | 2.23 | I 88% | 1.01 | 0.82 | 0.35 | 0.73 |
| 34 | 2.25 | I 97% | 0.91 | 2.27 | 0.76 | 1.31 |
| 35 | 2.26 | I 98% | 1.02 | 2.57 | 0.98 | 1.52 |
| 36 | 2.27 | I 92% | 1.33 | 2.08 | 0.95 | 1.45 |
| 37 | 2.27 | I 95% | 1.33 | 2.08 | 0.95 | 1.45 |
| 38 | 2.33 | I 96% | 1.75 | 0.84 | 1.31 | 1.30 |
| 39 | 2.34 | I 95% | 1.50 | 0.22 | 1.05 | 0.92 |
| 40 | 2.36 | I 91% | 0.51 | 0.74 | 0.86 | 0.70 |
| 41 | 2.41 | I 98% | 1.23 | 0.86 | 0.49 | 0.86 |
| 42 | 2.41 | I 94% | 1.23 | 0.86 | 0.49 | 0.86 |
| 43 | 2.41 | I 94% | 1.23 | 0.86 | 0.49 | 0.86 |
| 44 | 2.41 | I 88% | 1.23 | 0.86 | 0.49 | 0.86 |
| 45 | 2.43 | I 98% | 1.64 | 0.14 | 0.43 | 0.74 |
| 46 | 2.65 | I 78% | 0.77 | 1.28 | 0.72 | 0.92 |
| 47 | 2.68 | I 94% | 0.37 | 1.52 | 0.37 | 0.75 |
| 48 | 2.69 | I 94% | 0.43 | 1.50 | 0.55 | 0.83 |
| 49 | 2.80 | I 94% | 0.60 | 0.63 | 0.42 | 0.55 |
| 50 | 2.80 | I 94% | 0.60 | 0.63 | 0.42 | 0.55 |
| 51 | 2.93 | I 80% | 0.80 | 1.52 | 0.92 | 1.08 |
| 52 | 2.94 | I 90% | 0.79 | 0.96 | 0.74 | 0.83 |
| 53 | 2.98 | I 97% | 0.77 | 0.73 | 0.73 | 0.74 |
| 54 | 3.14 | I 100% | 0.57 | 1.06 | 0.56 | 0.73 |
| 55 | 3.14 | I 100% | 0.57 | 1.06 | 0.56 | 0.73 |
| 56 | 3.15 | I 100% | 1.37 | 0.77 | 0.39 | 0.84 |
| 57 | 3.17 | I 99% | 1.58 | 0.70 | 0.49 | 0.92 |
| 58 | 3.31 | I 100% | 0.70 | 0.69 | 0.84 | 0.74 |
| 59 | 3.42 | I 99% | 1.03 | 0.20 | 0.44 | 0.56 |
| 60 | 3.51 | I 99% | 1.07 | 0.41 | 0.60 | 0.69 |
| 61 | 3.56 | I 42% | 1.75 | 2.02 | 0.55 | 1.44 |
| 62 | 4.29 | Te 66% | 0.86 | 0.12 | 0.31 | 0.43 |
| 63 | 4.91 | I 59% | −0.03 | 0.30 | 0.35 | 0.21 |
| 64 | 5.04 | Te 51% | 0.14 | 0.45 | 0.32 | 0.31 |
| 65 | 5.13 | Mg 86% | 3.22 | 1.64 | 0.52 | 1.80 |
| 66 | 5.14 | Mg 87% | 3.42 | 1.16 | 0.53 | 1.70 |
| 67 | 5.27 | Mg 88% | 0.58 | 3.06 | 0.66 | 1.43 |
| 68 | 5.28 | Mg 91% | 0.58 | 3.06 | 0.66 | 1.43 |
| 69 | 5.30 | Mg 89% | 1.57 | 2.10 | 0.65 | 1.44 |
| 70 | 5.35 | Mg 68% | 1.45 | 1.34 | 0.65 | 1.14 |
| 71 | 5.36 | Mg 37% | 0.92 | 0.85 | 0.46 | 0.74 |
| 72 | 5.51 | Te 55% | 0.11 | 0.34 | 0.31 | 0.25 |
| 73 | 5.88 | Mg 91% | 0.46 | 2.50 | 0.54 | 1.17 |
| 74 | 5.90 | Mg 92% | 1.19 | 1.16 | 0.57 | 0.97 |
| 75 | 5.90 | Mg 91% | 0.51 | 2.47 | 0.52 | 1.17 |
| 76 | 6.07 | Mg 90% | 3.53 | −0.52 | 0.33 | 1.11 |
| 77 | 6.19 | Mg 90% | 3.42 | −0.65 | 0.50 | 1.09 |
| 78 | 6.21 | Mg 65% | 0.66 | 1.01 | 0.24 | 0.63 |
| 79 | 7.04 | Mg 78% | 1.15 | 0.03 | 0.37 | 0.52 |
| 80 | 7.11 | Mg 95% | 1.23 | 0.84 | 0.33 | 0.80 |
| 81 | 7.14 | Mg 94% | 0.16 | 1.73 | 0.24 | 0.71 |
| 82 | 7.16 | Mg 94% | 1.20 | 0.77 | 0.35 | 0.77 |
| 83 | 7.22 | Mg 94% | 0.14 | 1.65 | 0.35 | 0.71 |
| 84 | 8.36 | Mg 90% | 1.16 | 1.16 | −0.01 | 0.77 |

Over the whole mesh, with the branches numbered by frequency at each wave vector:

| Branch | Range (THz) | Mean γ | Its standard deviation | Heat capacity at 300 K (k) | Mostly |
| --- | --- | --- | --- | --- | --- |
| 1 | 0.06i to 0.82 | 3.99 | 1.11 | 0.985 | I 85% |
| 2 | 0.13 to 0.83 | 3.43 | 0.52 | 0.999 | I 84% |
| 3 | 0.20 to 0.97 | 3.07 | 0.53 | 0.999 | I 87% |
| 4 | 0.46 to 1.00 | 2.90 | 0.55 | 0.998 | I 88% |
| 5 | 0.50 to 1.04 | 2.81 | 0.56 | 0.998 | I 91% |
| 6 | 0.79 to 1.13 | 2.73 | 0.59 | 0.998 | I 91% |
| 7 | 0.92 to 1.14 | 2.52 | 0.62 | 0.998 | I 92% |
| 8 | 0.96 to 1.18 | 2.16 | 0.50 | 0.997 | I 92% |
| 9 | 1.02 to 1.23 | 1.85 | 0.32 | 0.997 | I 91% |
| 10 | 1.10 to 1.29 | 1.81 | 0.32 | 0.997 | I 92% |
| 11 | 1.19 to 1.35 | 1.72 | 0.26 | 0.997 | I 91% |
| 12 | 1.22 to 1.39 | 1.70 | 0.35 | 0.996 | I 92% |
| 13 | 1.28 to 1.43 | 1.62 | 0.38 | 0.996 | I 92% |
| 14 | 1.31 to 1.47 | 1.47 | 0.26 | 0.996 | I 93% |
| 15 | 1.36 to 1.51 | 1.41 | 0.21 | 0.996 | I 90% |
| 16 | 1.40 to 1.55 | 1.39 | 0.20 | 0.995 | I 90% |
| 17 | 1.44 to 1.60 | 1.29 | 0.21 | 0.995 | I 91% |
| 18 | 1.50 to 1.63 | 1.29 | 0.16 | 0.995 | I 91% |
| 19 | 1.53 to 1.68 | 1.34 | 0.16 | 0.995 | I 89% |
| 20 | 1.59 to 1.81 | 1.26 | 0.18 | 0.994 | I 90% |
| 21 | 1.64 to 1.87 | 1.06 | 0.19 | 0.994 | I 91% |
| 22 | 1.66 to 1.90 | 0.91 | 0.22 | 0.993 | I 92% |
| 23 | 1.72 to 1.92 | 0.88 | 0.18 | 0.993 | I 92% |
| 24 | 1.77 to 1.95 | 0.92 | 0.18 | 0.993 | I 92% |
| 25 | 1.81 to 1.97 | 0.92 | 0.15 | 0.992 | I 93% |
| 26 | 1.86 to 2.00 | 0.94 | 0.18 | 0.992 | I 94% |
| 27 | 1.88 to 2.03 | 0.97 | 0.21 | 0.992 | I 95% |
| 28 | 1.90 to 2.05 | 1.00 | 0.18 | 0.992 | I 95% |
| 29 | 1.96 to 2.10 | 0.95 | 0.14 | 0.991 | I 95% |
| 30 | 1.99 to 2.13 | 1.02 | 0.20 | 0.991 | I 95% |
| 31 | 2.03 to 2.14 | 0.92 | 0.16 | 0.991 | I 93% |
| 32 | 2.04 to 2.17 | 0.88 | 0.19 | 0.991 | I 93% |
| 33 | 2.05 to 2.24 | 0.95 | 0.19 | 0.990 | I 94% |
| 34 | 2.08 to 2.24 | 0.96 | 0.23 | 0.990 | I 95% |
| 35 | 2.13 to 2.26 | 0.99 | 0.23 | 0.990 | I 95% |
| 36 | 2.14 to 2.28 | 0.98 | 0.23 | 0.990 | I 95% |
| 37 | 2.16 to 2.30 | 1.06 | 0.24 | 0.989 | I 96% |
| 38 | 2.17 to 2.33 | 1.11 | 0.23 | 0.989 | I 96% |
| 39 | 2.17 to 2.36 | 1.03 | 0.23 | 0.989 | I 96% |
| 40 | 2.23 to 2.41 | 1.00 | 0.22 | 0.989 | I 96% |
| 41 | 2.29 to 2.48 | 1.04 | 0.21 | 0.988 | I 95% |
| 42 | 2.37 to 2.49 | 1.11 | 0.15 | 0.988 | I 93% |
| 43 | 2.39 to 2.51 | 1.14 | 0.12 | 0.987 | I 92% |
| 44 | 2.41 to 2.57 | 1.09 | 0.19 | 0.987 | I 94% |
| 45 | 2.43 to 2.71 | 0.80 | 0.17 | 0.986 | I 95% |
| 46 | 2.56 to 2.76 | 0.81 | 0.11 | 0.985 | I 88% |
| 47 | 2.66 to 2.80 | 0.70 | 0.13 | 0.984 | I 91% |
| 48 | 2.68 to 2.81 | 0.64 | 0.14 | 0.984 | I 93% |
| 49 | 2.77 to 2.89 | 0.69 | 0.14 | 0.983 | I 93% |
| 50 | 2.79 to 2.92 | 0.74 | 0.13 | 0.983 | I 93% |
| 51 | 2.91 to 2.95 | 1.00 | 0.08 | 0.982 | I 87% |
| 52 | 2.94 to 2.98 | 0.77 | 0.05 | 0.981 | I 97% |
| 53 | 2.97 to 3.07 | 0.98 | 0.06 | 0.981 | I 92% |
| 54 | 3.07 to 3.17 | 0.80 | 0.08 | 0.979 | I 100% |
| 55 | 3.11 to 3.17 | 0.76 | 0.07 | 0.979 | I 100% |
| 56 | 3.14 to 3.20 | 0.73 | 0.06 | 0.979 | I 100% |
| 57 | 3.16 to 3.25 | 0.81 | 0.08 | 0.978 | I 99% |
| 58 | 3.21 to 3.30 | 0.81 | 0.09 | 0.978 | I 100% |
| 59 | 3.39 to 3.51 | 0.57 | 0.01 | 0.975 | I 98% |
| 60 | 3.45 to 3.52 | 0.62 | 0.06 | 0.974 | I 98% |
| 61 | 3.59 to 4.04 | 1.14 | 0.20 | 0.970 | Te 44% |
| 62 | 4.11 to 4.86 | 0.56 | 0.18 | 0.959 | Te 57% |
| 63 | 4.91 to 5.13 | 0.51 | 0.53 | 0.948 | I 46% |
| 64 | 5.01 to 5.16 | 0.51 | 0.36 | 0.947 | I 43% |
| 65 | 5.08 to 5.23 | 1.29 | 0.44 | 0.945 | Mg 67% |
| 66 | 5.15 to 5.26 | 1.29 | 0.39 | 0.944 | Mg 67% |
| 67 | 5.20 to 5.30 | 1.35 | 0.38 | 0.943 | Mg 70% |
| 68 | 5.23 to 5.31 | 1.24 | 0.28 | 0.943 | Mg 71% |
| 69 | 5.28 to 5.35 | 1.23 | 0.29 | 0.942 | Mg 74% |
| 70 | 5.32 to 5.38 | 1.21 | 0.27 | 0.941 | Mg 74% |
| 71 | 5.38 to 5.57 | 0.97 | 0.46 | 0.938 | Mg 57% |
| 72 | 5.43 to 5.69 | 0.87 | 0.44 | 0.937 | Mg 51% |
| 73 | 5.56 to 6.04 | 1.08 | 0.29 | 0.933 | Mg 77% |
| 74 | 5.74 to 6.10 | 1.06 | 0.15 | 0.929 | Mg 86% |
| 75 | 5.89 to 6.21 | 0.98 | 0.14 | 0.926 | Mg 84% |
| 76 | 5.91 to 6.36 | 0.92 | 0.13 | 0.923 | Mg 81% |
| 77 | 5.97 to 6.77 | 0.88 | 0.12 | 0.920 | Mg 80% |
| 78 | 6.16 to 6.93 | 0.86 | 0.12 | 0.913 | Mg 87% |
| 79 | 6.69 to 7.18 | 0.68 | 0.18 | 0.902 | Mg 89% |
| 80 | 6.87 to 7.38 | 0.62 | 0.11 | 0.899 | Mg 87% |
| 81 | 7.00 to 7.52 | 0.69 | 0.07 | 0.895 | Mg 92% |
| 82 | 7.16 to 7.62 | 0.70 | 0.07 | 0.890 | Mg 93% |
| 83 | 7.26 to 7.76 | 0.66 | 0.06 | 0.885 | Mg 94% |
| 84 | 7.68 to 8.34 | 0.69 | 0.08 | 0.878 | Mg 93% |

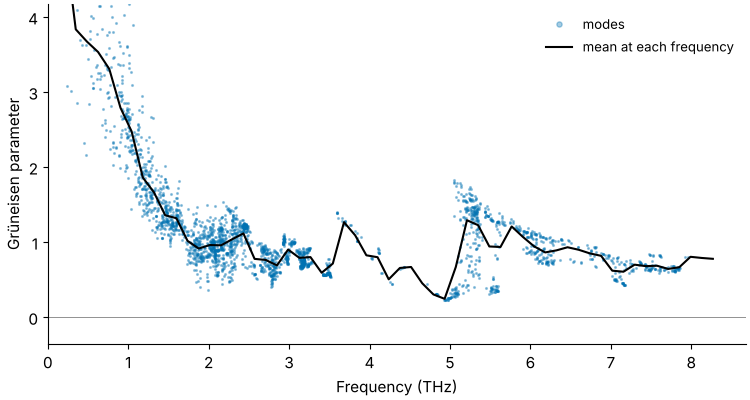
The volume Grüneisen parameters of 2,500 modes of S8 picked at random from the mesh, of which 14 lie outside the plot. A positive one softens as the crystal swells. Modes with a negative one hold 0.0% of the heat capacity at 300 K.

#### Expansion to first order

Warming at a fixed cell builds up a thermal pressure, positive in compression, whose slope with temperature is Σ c·γᵢ/V over the modes, where c is a mode's heat capacity. Letting the cell yield turns that into α = S·Σ c·γ/V. At 300 K, Cv = 2.9154 k per atom and V = 36.149 Å³ per atom, so Cv/V = 1.1135 MPa/K.

| Direction | γ, weighted by heat capacity | Thermal pressure's slope (MPa/K) | α (10⁻⁶/K) |
| --- | --- | --- | --- |
| xx | 1.341 | 1.493 | 24.59 |
| yy | 1.318 | 1.468 | 24.52 |
| zz | 0.932 | 1.038 | 31.67 |
| yz | 0.000 | 0.000 | 0.00 |
| xz | 0.006 | 0.007 | 0.21 |
| xy | 0.000 | 0.000 | 0.00 |

The first three add up to a volume coefficient of 80.8×10⁻⁶/K, and the shears are engineering strains. The tensor's principal values are 24.5, 24.6, 31.7×10⁻⁶/K. Zero-point motion alone swells the static cell by 0.49% in volume. The heat capacity at constant pressure adds T·V·α·C·α, which is 0.0829 k per atom at 300 K.

| T (K) | γ = αBV/Cv | α along a (10⁻⁶/K) | along b | along c | α volume | Volume over the static one (%) | Cp (J/(K mol of atoms)) |
| --- | --- | --- | --- | --- | --- | --- | --- |
| 30 | 1.566 | 10.23 | 9.62 | 19.01 | 39.34 | 0.540 | 8.423 |
| 40 | 1.415 | 13.02 | 12.55 | 22.40 | 48.43 | 0.584 | 11.486 |
| 50 | 1.332 | 15.14 | 14.78 | 24.65 | 54.99 | 0.636 | 13.867 |
| 75 | 1.229 | 18.71 | 18.52 | 27.77 | 65.35 | 0.788 | 17.909 |
| 100 | 1.182 | 20.82 | 20.70 | 29.25 | 71.09 | 0.959 | 20.301 |
| 125 | 1.157 | 22.11 | 22.02 | 30.05 | 74.47 | 1.142 | 21.780 |
| 150 | 1.143 | 22.93 | 22.86 | 30.53 | 76.59 | 1.331 | 22.742 |
| 200 | 1.127 | 23.85 | 23.79 | 31.03 | 78.93 | 1.720 | 23.877 |
| 250 | 1.120 | 24.32 | 24.26 | 31.28 | 80.11 | 2.118 | 24.514 |
| 300 | 1.115 | 24.59 | 24.52 | 31.42 | 80.78 | 2.520 | 24.929 |
| 350 | 1.113 | 24.75 | 24.69 | 31.50 | 81.19 | 2.925 | 25.233 |
| 400 | 1.111 | 24.86 | 24.80 | 31.56 | 81.46 | 3.332 | 25.475 |
| 450 | 1.110 | 24.94 | 24.87 | 31.59 | 81.65 | 3.740 | 25.680 |
| 500 | 1.109 | 24.99 | 24.93 | 31.62 | 81.79 | 4.149 | 25.861 |
| 600 | 1.108 | 25.06 | 25.00 | 31.66 | 81.97 | 4.967 | 26.182 |

Under 30 K the mesh is too coarse for the few modes that count. By 700 K the strain from warming has passed 1.7% in the mean or 3% in one direction, and a theory of first order gives no value.

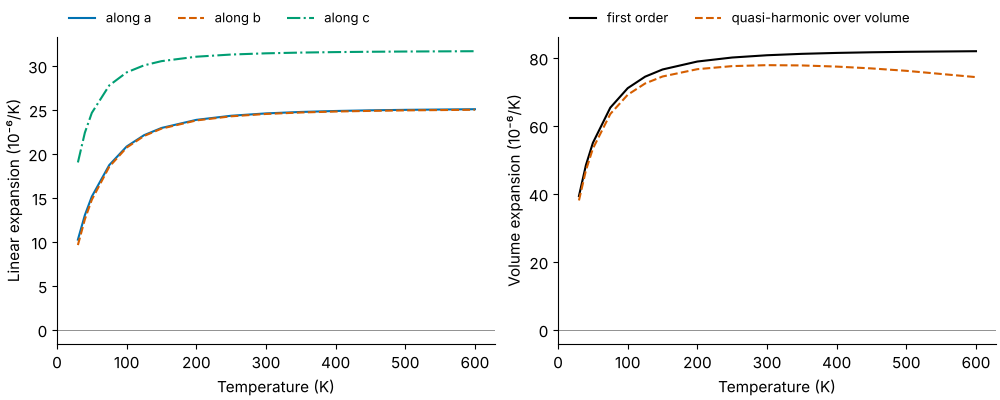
The coefficients of thermal expansion of S8, along the conventional cell's axes to first order (left) and of its volume (right). The first-order curves end before the strain from warming passes 1.7% in the mean or 3% in one direction. The quasi-harmonic curve ends where its least free energy leaves the volumes in the fit, or at 1,000 K.

#### The quasi-harmonic approximation over volume

At each of these volumes the cell's shape and the atoms were relaxed in the static potential, and the phonons were calculated again. Energies are in meV per atom, the static one being measured from the static minimum.

| Change (%) | Volume (Å³/atom) | Static energy | Static pressure (GPa) | Lowest mode (THz) | Mean (THz) | Phonons' free energy at 0 K | 300 K | 600 K | 900 K | In the fit |
| --- | --- | --- | --- | --- | --- | --- | --- | --- | --- | --- |
| −3.5 | 34.884 | 2.39 | 0.640 | 0.10 | 3.254 | 20.19 | −63.90 | −237.09 | −450.47 | yes |
| −2.0 | 35.426 | 0.74 | 0.340 | 0.05 | 3.207 | 19.89 | −65.30 | −239.85 | −454.60 | yes |
| −1.0 | 35.788 | 0.18 | 0.162 | 0.02i | 3.177 | 19.71 | −66.16 | −241.53 | −457.10 | yes |
| 0.0 | 36.149 | 0.00 | 0.000 | 0.06i | 3.149 | 19.54 | −67.05 | −243.28 | −459.71 | yes |
| 1.0 | 36.511 | 0.17 | −0.146 | 0.09i | 3.123 | 19.37 | −67.90 | −244.95 | −462.21 | yes |
| 2.0 | 36.872 | 0.65 | −0.277 | 0.10i | 3.099 | 19.22 | −68.70 | −246.52 | −464.56 | yes |
| 3.5 | 37.415 | 1.88 | −0.446 | 0.11i | 3.066 | 19.02 | −69.80 | −248.67 | −467.75 | yes |
| 5.0 | 37.957 | 3.63 | −0.586 | 0.13i | 3.037 | 18.84 | −70.81 | −250.65 | −470.69 | yes |
| 7.0 | 38.680 | 6.62 | −0.728 | 0.15i | 3.004 | 18.64 | −71.94 | −252.82 | −473.90 | no |
| 9.5 | 39.584 | 11.08 | −0.840 | 0.22i | 2.974 | 18.45 | −73.09 | −254.99 | −477.04 | no |

Modes that are imaginary or under 0.1 THz are left out of the sums, and take their entropy with them. So the fit uses the longest run of volumes round the static one in which a real lowest mode keeps a third of its frequency, the share that is left out changes by under 0.05%, the cell relaxed, and the results lie on smooth curves.

The static energy is fitted by a third-order Birch–Murnaghan curve, which gives the calculated pressures within 0.01 GPa, and the phonons' free energy by a parabola, which misses it at 300 K by at most 0.036 meV per atom. Their sum F is least at the equilibrium volume. There B = V·∂²F/∂V², α = (∂s/∂V)/B with s the entropy, and Cp = Cv + T·V·B·α².

| T (K) | Volume (Å³/atom) | B (GPa) | α volume (10⁻⁶/K) | The same to first order | Cp (J/(K mol of atoms)) |
| --- | --- | --- | --- | --- | --- |
| 0 | 36.3229 | 15.1 | 0.0 | 0.0 | 0.000 |
| 50 | 36.3752 | 14.9 | 53.3 | 55.0 | 13.919 |
| 75 | 36.4289 | 14.8 | 63.5 | 65.3 | 17.953 |
| 100 | 36.4896 | 14.6 | 69.1 | 71.1 | 20.331 |
| 125 | 36.5542 | 14.5 | 72.5 | 74.5 | 21.794 |
| 150 | 36.6218 | 14.4 | 74.5 | 76.6 | 22.739 |
| 200 | 36.7608 | 14.1 | 76.7 | 78.9 | 23.838 |
| 250 | 36.9029 | 13.9 | 77.6 | 80.1 | 24.437 |
| 300 | 37.0466 | 13.6 | 77.9 | 80.8 | 24.812 |
| 350 | 37.1910 | 13.4 | 77.8 | 81.2 | 25.071 |
| 400 | 37.3354 | 13.2 | 77.4 | 81.5 | 25.263 |
| 450 | 37.4798 | 13.0 | 76.9 | 81.7 | 25.413 |
| 500 | 37.6242 | 12.9 | 76.2 | 81.8 | 25.533 |
| 600 | 37.9085 | 12.6 | 74.3 | 82.0 | 25.714 |

By 700 K the least free energy has left the volumes in the fit, and no value is given.

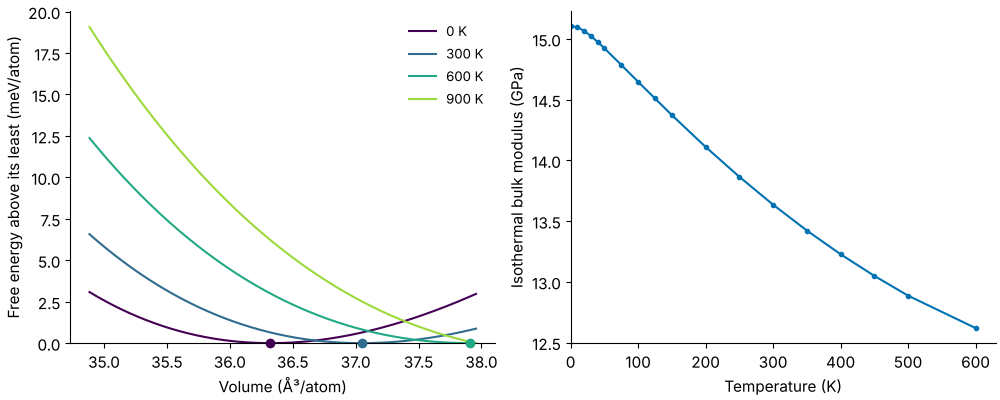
The fitted quasi-harmonic free energy of S8 against volume, each curve measured from its own lowest value, with a dot on each minimum that lies inside the range (left). The bulk modulus is the curvature at the minimum (right).

#### Error bars

The first-order calculation was repeated with a supercell of 84 atoms, a mesh of 10×6×4 and strains of ±1.0%. Its lowest mode is 0.32i THz. At 300 K the two runs give the following.

| Run | α along a (10⁻⁶/K) | along b | along c | α volume | γ = αBV/Cv | Static B (GPa) | Cp (J/(K mol of atoms)) | Entropy (J/(K mol of atoms)) |
| --- | --- | --- | --- | --- | --- | --- | --- | --- |
| Main | 24.59 | 24.52 | 31.42 | 80.78 | 1.12 | 15.37 | 24.93 | 47.22 |
| Repeated | 24.53 | 24.25 | 31.38 | 80.60 | 1.11 | 15.38 | 24.91 | 47.15 |

The fit over volume was repeated without an outer volume.

| Fit | B (GPa) | α volume (10⁻⁶/K) |
| --- | --- | --- |
| All volumes | 13.64 | 77.86 |
| Without the smallest | 13.78 | 76.87 |
| Without the largest | 13.53 | 79.59 |

The potential was tested against r²SCAN+rVV10 in a cell of 28 atoms of S8, at rest and with every atom moved at random by about 0.06 Å along each axis, one way and then the opposite way. The part of the forces that changes sign is harmonic, and the part that keeps its sign is anharmonic.

| Part | DFT's rms force (eV/Å) | The potential's over DFT's, by least squares | Rms miss |
| --- | --- | --- | --- |
| Harmonic | 0.2898 | 0.96 | 5% |
| Anharmonic | 0.0716 | 0.98 | 3% |

Scaling each set of constants to match DFT gives a further row. The expansion goes as the cubic constants over the square of the harmonic ones, γ as their plain ratio, B as the harmonic ones, and the entropy as −1.5R times their logarithm.

| Value | Source | Arithmetic | Change |
| --- | --- | --- | --- |
| Volume expansion, first order (10⁻⁶/K) | supercell, mesh and strain | 80.60 − 80.78 | −0.18 |
| Volume expansion, first order (10⁻⁶/K) | the two theories | 77.86 − 80.78 | −2.92 |
| Volume expansion, first order (10⁻⁶/K) | the potential against DFT | 80.78 × (0.96²/0.98 − 1) | −4.81 |
| Volume expansion, quasi-harmonic over volume (10⁻⁶/K) | the two theories | 80.78 − 77.86 | 2.92 |
| Volume expansion, quasi-harmonic over volume (10⁻⁶/K) | the fit's range | 79.59 − 77.86 | 1.73 |
| Volume expansion, quasi-harmonic over volume (10⁻⁶/K) | the potential against DFT | 77.86 × (0.96²/0.98 − 1) | −4.64 |
| Grüneisen parameter, αBV/Cv | supercell, mesh and strain | 1.11 − 1.12 | −0.01 |
| Grüneisen parameter, αBV/Cv | the two theories | −2.92 × 0.0138, which is BV/Cv in 10⁶ K | −0.04 |
| Grüneisen parameter, αBV/Cv | the potential against DFT | 1.12 × (0.96/0.98 − 1) | −0.02 |
| Cp (J/(K mol of atoms)) | supercell, mesh and strain | 24.91 − 24.93 | −0.02 |
| Cp (J/(K mol of atoms)) | the expansion's bar | 2 × 5.63/80.78 × 0.69, which is Cp − Cv | 0.10 |
| Vibrational entropy (J/(K mol of atoms)) | supercell, mesh and strain | 47.15 − 47.22 | −0.07 |
| Vibrational entropy (J/(K mol of atoms)) | the potential against DFT | 1.5R × ln 0.96 | −0.51 |
| Static bulk modulus (GPa) | supercell, mesh and strain | 15.38 − 15.37 | 0.01 |
| Static bulk modulus (GPa) | the potential against DFT | 15.37 × (1/0.96 − 1) | 0.64 |
| Bulk modulus, quasi-harmonic over volume (GPa) | the fit's range | 13.78 − 13.64 | 0.14 |
| Bulk modulus, quasi-harmonic over volume (GPa) | the potential against DFT | 13.64 × (1/0.96 − 1) | 0.57 |

A value's bar is the root of the sum of the squares of its changes, and at least one in the last place that is printed.

### The polymorph's values

| At 300 K | Value | Error bar | The bar covers |
| --- | --- | --- | --- |
| Volume expansion, first order (10⁻⁶/K) | 80.8 | ±5.6 | supercell, mesh and strain; the two theories; the potential against DFT |
| Volume expansion, quasi-harmonic over volume (10⁻⁶/K) | 77.9 | ±5.7 | the two theories; the fit's range; the potential against DFT |
| Grüneisen parameter, αBV/Cv | 1.12 | ±0.05 | supercell, mesh and strain; the two theories; the potential against DFT |
| Cp (J/(K mol of atoms)) | 24.93 | ±0.10 | supercell, mesh and strain; the expansion's bar |
| Vibrational entropy (J/(K mol of atoms)) | 47.22 | ±0.51 | supercell, mesh and strain; the potential against DFT |
| Static bulk modulus (GPa) | 15.4 | ±0.6 | supercell, mesh and strain; the potential against DFT |
| Bulk modulus, quasi-harmonic over volume (GPa) | 13.6 | ±0.6 | the fit's range; the potential against DFT |
| Cp (J/(g K)) | 0.237 | ±0.001 | supercell, mesh and strain; the expansion's bar |
| Debye temperature of the hot limit, from the mean square frequency (K) | 229 | not calculated | nothing |

The linear expansion of S8 at 300 K, to first order and in 10⁻⁶/K, is:

| Run | Along a | Along b | Along c | Least principal value | Middle | Greatest |
| --- | --- | --- | --- | --- | --- | --- |
| Main | 24.6 | 24.5 | 31.4 | 24.5 | 24.6 | 31.7 |
| Repeated with other settings | 24.5 | 24.2 | 31.4 | 24.2 | 24.5 | 31.9 |

As a test, six supercells were drawn from the harmonic phonons' own distribution of displacements, with zero-point motion. This is the rms force that the harmonic constants miss in them, as a share of the whole, at the first of 100, 300 and 600 K where it passes 40%. A large share need not shift an element's mean frequency much.

| T (K) | All atoms of S8 | Mg | Te | I |
| --- | --- | --- | --- | --- |
| 600 | 41% | 45% | 38% | 39% |

No bar covers anharmonicity beyond the quasi-harmonic level or the functional's error. The test against DFT enters only as overall ratios of the forces in a fixed cell, and strains nothing, so the potential's error can be far over these bars, most of all in the bulk modulus. With the force constants interpolated between the supercell's own wave vectors, S8 has imaginary modes down to 0.07i THz, which are left out of any sum that meets them. At q = (1/9, −1/27, −2/27) in the conventional cell's reciprocal axes, interpolation gives 0.07i THz, and a supercell that holds that wave vector gives 0.17 THz. So that mode is an artefact of the interpolation. In S8 41% of the rms force at 600 K isn't harmonic, so its values at that temperature and above are rough. No separate long-range electric term is added to the phonons, so the splitting of longitudinal from transverse optical modes is missing at Γ and rough near it. Values above room temperature assume that the phase survives.

The route over volume fits a parabola to the phonons' free energy and entropy. On the same volumes, other polynomials give:

| T (K) | Fit | Volume expansion (10⁻⁶/K) | Bulk modulus (GPa) |
| --- | --- | --- | --- |
| 600 | Parabola, as above | 74.3 | 12.6 |
| 600 | Cubic | 59.7 | 15.0 |
| 600 | Quartic | 61.8 | 14.5 |

So these quasi-harmonic values hang on the fit's order, which no bar covers. The higher orders also follow the noise more, so they don't replace the parabola's.

## Inelastic neutron scattering of polymorph S8

The phonons here are calculated in the learned interatomic potential that was used for the structure search.

A neutron that creates a phonon loses that phonon's energy, so the scattering at each momentum transfer Q maps the spectrum. For one mode of angular frequency ω and eigenvector e, the strength is |Σ b·exp(−Q·U·Q/2)·(Q·e)/√m|²·(n + 1)·ħ/(2ω). Σ runs over the primitive cell's N atoms, b is the natural element's coherent scattering length in pymatgen's table, U the atom's mean square displacement, m its mass and n the mode's occupation. The dynamical matrix is taken at Q with the atoms' positions in its phases, so e already holds the phase factor through which the atoms interfere. S(Q, E) is the sum of the strengths in an energy bin, averaged over the directions of Q, and divided by N and by the bin's width. Modes under 0.1 THz are left out.

### Polymorph S8

The phonons are the learned potential's, from a supercell of 140 atoms. In each of 40 shells of Q, 0.25 1/Å thick, 100 vectors were drawn at random. The table gives S(Q, E) in thousandths of fm² per meV and atom, averaged over ranges of Q in 1/Å. Empty rows are skipped. Below the optical modes the scattering comes from few of the vectors, and is the least sure. Warming fills the low modes, but its thermal factor also weakens every one-phonon line, so the warm spectrum can lie under the cold one at high energies.

| Energy (meV) | 20 K, Q 0 to 2 | 20 K, Q 2 to 4 | 20 K, Q 4 to 6 | 20 K, Q 6 to 8 | 20 K, Q 8 to 10 | 300 K, Q 2 to 10 |
| --- | --- | --- | --- | --- | --- | --- |
| 0.0 to 0.9 | 0.4 | 6.6 | 25.9 | 39.5 | 82.9 | 171.0 |
| 0.9 to 1.8 | 3.6 | 37.4 | 114.0 | 141.9 | 382.0 | 600.2 |
| 1.8 to 2.7 | 8.6 | 40.2 | 101.7 | 166.1 | 244.4 | 440.8 |
| 2.7 to 3.6 | 7.0 | 54.3 | 108.5 | 207.1 | 347.9 | 444.9 |
| 3.6 to 4.5 | 6.9 | 62.9 | 143.2 | 272.6 | 387.3 | 434.1 |
| 4.5 to 5.4 | 6.9 | 70.4 | 159.6 | 284.1 | 411.4 | 402.4 |
| 5.4 to 6.3 | 5.1 | 54.2 | 139.0 | 260.2 | 360.1 | 328.7 |
| 6.3 to 7.2 | 3.7 | 43.0 | 112.7 | 209.9 | 271.3 | 251.7 |
| 7.2 to 8.1 | 3.6 | 46.4 | 113.7 | 220.1 | 342.5 | 253.8 |
| 8.1 to 9.0 | 7.1 | 65.4 | 157.1 | 293.9 | 455.6 | 316.9 |
| 9.0 to 9.9 | 4.7 | 40.7 | 113.2 | 220.8 | 311.3 | 221.2 |
| 9.9 to 10.8 | 2.5 | 21.8 | 60.0 | 111.4 | 175.3 | 111.3 |
| 10.8 to 11.7 | 2.3 | 22.2 | 66.8 | 111.6 | 155.9 | 103.8 |
| 11.7 to 12.5 | 2.2 | 18.1 | 45.4 | 82.7 | 127.0 | 67.9 |
| 12.5 to 13.4 | 2.9 | 21.2 | 61.8 | 97.1 | 154.4 | 87.0 |
| 13.4 to 14.3 | 0.8 | 5.5 | 10.8 | 20.1 | 32.9 | 15.3 |
| 14.3 to 15.2 | 1.3 | 7.2 | 19.1 | 34.4 | 49.3 | 22.2 |
| 15.2 to 16.1 | 0.6 | 3.2 | 8.2 | 12.6 | 21.6 | 8.8 |
| 16.1 to 17.0 | 0.4 | 2.1 | 5.1 | 12.0 | 16.2 | 6.6 |
| 17.0 to 17.9 | 0.4 | 2.3 | 4.9 | 8.6 | 15.3 | 5.8 |
| 17.9 to 18.8 | 0.1 | 0.6 | 1.7 | 3.6 | 4.3 | 1.8 |
| 18.8 to 19.7 | 0.1 | 0.6 | 1.9 | 2.2 | 4.0 | 1.5 |
| 19.7 to 20.6 | 0.3 | 1.3 | 3.5 | 7.4 | 10.4 | 3.8 |
| 20.6 to 21.5 | 3.6 | 19.8 | 49.9 | 102.7 | 136.6 | 52.3 |
| 21.5 to 22.4 | 8.4 | 53.2 | 122.8 | 221.2 | 332.6 | 131.3 |
| 22.4 to 23.3 | 3.3 | 15.1 | 40.9 | 72.6 | 106.3 | 40.6 |
| 23.3 to 24.2 | 2.1 | 9.9 | 23.9 | 43.5 | 59.1 | 24.5 |
| 24.2 to 25.1 | 4.0 | 19.1 | 50.0 | 87.7 | 126.1 | 44.8 |
| 25.1 to 26.0 | 3.0 | 17.9 | 45.3 | 78.4 | 111.3 | 38.0 |
| 26.0 to 26.9 | 0.8 | 5.6 | 16.3 | 34.4 | 34.8 | 14.2 |
| 26.9 to 27.8 | 0.7 | 3.7 | 17.4 | 19.8 | 26.8 | 11.0 |
| 27.8 to 28.7 | 1.1 | 3.9 | 18.3 | 24.4 | 39.7 | 13.6 |
| 28.7 to 29.6 | 1.9 | 13.9 | 32.7 | 55.1 | 84.8 | 27.5 |
| 29.6 to 30.5 | 1.7 | 10.8 | 26.3 | 49.0 | 57.1 | 22.5 |
| 30.5 to 31.4 | 1.8 | 10.6 | 27.4 | 38.9 | 65.5 | 22.0 |
| 31.4 to 32.3 | 1.5 | 10.1 | 25.8 | 38.6 | 60.9 | 20.7 |
| 32.3 to 33.2 | 0.5 | 3.7 | 7.5 | 15.1 | 23.4 | 7.2 |
| 33.2 to 34.1 | 0.1 | 0.8 | 1.5 | 3.0 | 3.9 | 1.2 |
| 34.1 to 35.0 | 0.1 | 0.3 | 1.0 | 2.2 | 3.2 | 0.8 |

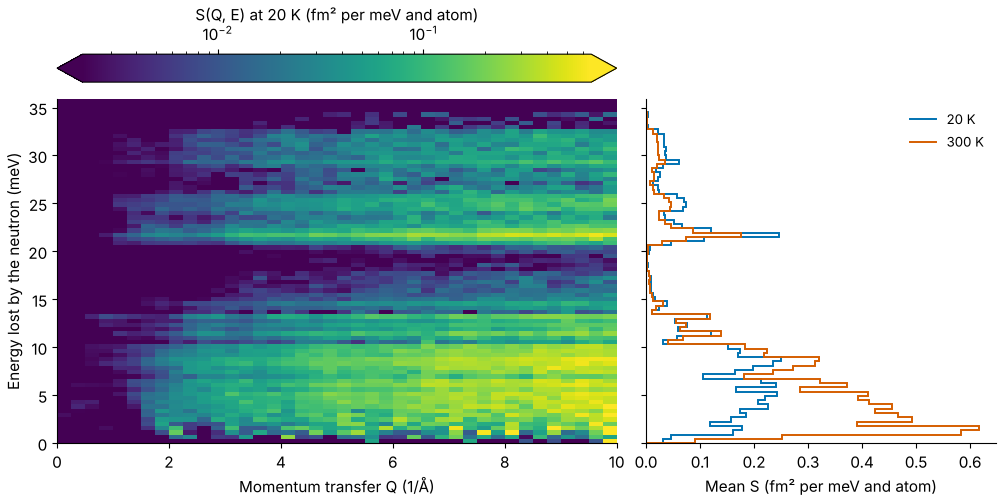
The coherent one-phonon scattering by a powder of S8 at 20 K (left, on a logarithmic scale), and its mean over Q from 2 to 10 1/Å at two temperatures (right). The speckle comes from sampling 100 vectors in each shell of Q.

These are the peaks of the mean spectrum at 20 K. A peak is a bin, 0.45 meV wide, that stands over three combined standard errors above the dip between it and any higher one. The search starts after the first bin that lies wholly above 0.1 THz, and at most the ten highest are listed.

| Energy (meV) | THz | S (fm² per meV and atom) | Standard error of S over ten batches of directions |
| --- | --- | --- | --- |
| 5.2 | 1.25 | 0.2433 | ±0.0037 |
| 6.1 | 1.46 | 0.2406 | ±0.0089 |
| 8.7 | 2.11 | 0.2502 | ±0.0078 |
| 11.4 | 2.76 | 0.1202 | ±0.0039 |
| 12.3 | 2.98 | 0.0766 | ±0.0016 |
| 13.2 | 3.20 | 0.1128 | ±0.0022 |
| 14.6 | 3.52 | 0.0385 | ±0.0008 |
| 21.7 | 5.26 | 0.2453 | ±0.0037 |
| 24.9 | 6.01 | 0.0736 | ±0.0025 |
| 29.4 | 7.10 | 0.0615 | ±0.0024 |

### Limits

As a test, six supercells were drawn from the harmonic phonons' own distribution of displacements, with zero-point motion. This is the rms force that the harmonic constants miss in them, as a share of the whole, at the first of 100, 300 and 600 K where it passes 40%. A large share need not shift an element's mean frequency much.

| T (K) | All atoms of S8 | Mg | Te | I |
| --- | --- | --- | --- | --- |
| 600 | 41% | 45% | 38% | 39% |

The bars cover the sampling alone. Incoherent scattering, absorption, scattering by several phonons and the modes' widths are left out, as is which Q and E an instrument can reach. With the force constants interpolated between the supercell's own wave vectors, S8 has imaginary modes down to 0.07i THz, which are left out of any sum that meets them. At q = (1/9, −1/27, −2/27) in the conventional cell's reciprocal axes, interpolation gives 0.07i THz, and a supercell that holds that wave vector gives 0.17 THz. So that mode is an artefact of the interpolation. In S8 41% of the rms force at 600 K isn't harmonic, so its values at that temperature and above are rough. No separate long-range electric term is added to the phonons, so the splitting of longitudinal from transverse optical modes is missing at Γ and rough near it.

## Powder patterns and thermal motion of polymorph S8

DFT here is VASP in r²SCAN+rVV10.

The phonons here are calculated in the learned interatomic potential that was used for the structure search.

A powder pattern is how a laboratory would recognise the phase. The lines' places follow from the cell by Bragg's law, λ = 2d sin θ, and their strengths from the structure factor F = Σ f·exp(−2π² g·U·g)·exp(2πi g·r), summed over the atoms. Here g is the reciprocal vector of length 1/d, r an atom's place, U its tensor of mean square displacements, and f its scattering strength. For X-rays f starts at the atomic number and falls with sin θ/λ, and for neutrons it's a fixed length, which doesn't grow with the atomic number. Both come from standard tables for neutral, natural atoms. The wavelength is set to λ = 1.5406 Å (copper Kα₁) throughout.

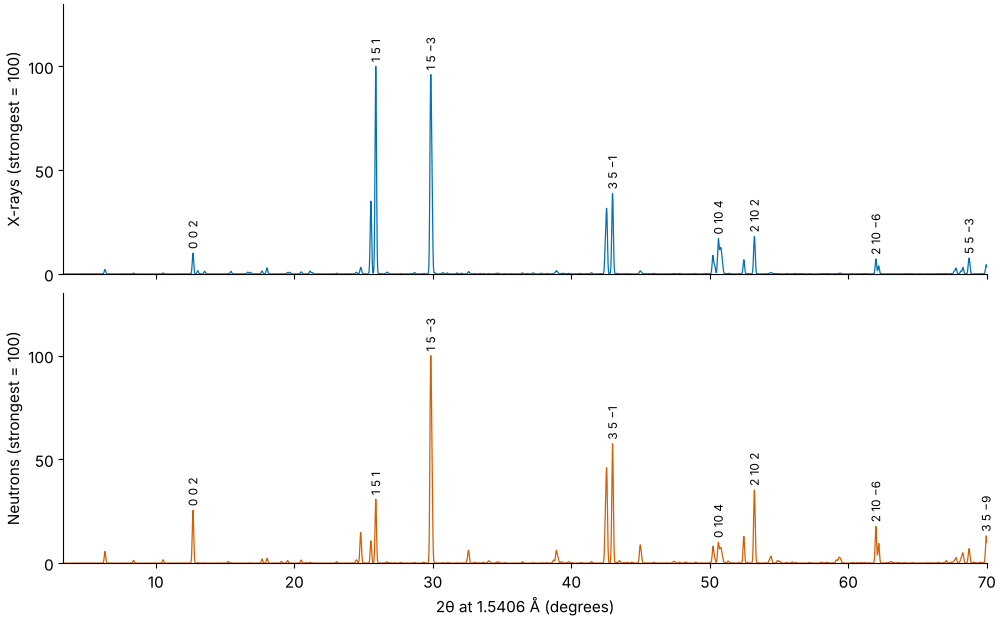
The calculated powder pattern of S8, for X-rays (top) and neutrons (bottom). Lines are given a full width of 0.12°, and some strong peaks are labelled, in the conventional cell of S8, by the reflection that adds the most at their top.

### Polymorph S8

DFT's static cell, in C2, has a = 7.224, b = 20.879 and c = 14.027 Å, with α = 90.0°, β = 100.1° and γ = 90.0°. The thermal strain comes from the learned potential's phonons in twelve strained cells. To first order it is the elastic compliance times Σ E·γ/V, where E is a mode's energy with its zero-point part, γ its Grüneisen tensor and V the volume. At 300 K that gives 0.78%, 0.77% and 0.96% along a, b and c. The cell then has a = 7.280, b = 21.041 and c = 14.162 Å, with α = 90.0°, β = 100.1° and γ = 90.0°, which is 2.5% larger in volume. The fractional coordinates are left as DFT's.

#### Thermal motion

An atom of mass m has U = Σ E·e·e*/(m·ω²), averaged over the mesh's wave vectors and summed over the branches, where E is a mode's energy with its zero-point part and e the atom's part of its eigenvector. These come from the learned potential's harmonic phonons, on a mesh of 12×8×6. A finite mesh misses a little of the longest waves' motion. At 300 K the distinct sites have the following, in Å², with B = 8π²U for the mean.

| Element and Wyckoff letter | x | y | z | Least U | Middle | Greatest | Mean U | B |
| --- | --- | --- | --- | --- | --- | --- | --- | --- |
| Mg b | 0.0000 | 0.4033 | 0.5000 | 0.0174 | 0.0176 | 0.0305 | 0.0218 | 1.72 |
| Mg b | 0.5000 | 0.3036 | 0.5000 | 0.0171 | 0.0173 | 0.0293 | 0.0212 | 1.68 |
| Mg b | 0.0000 | 0.2039 | 0.5000 | 0.0174 | 0.0176 | 0.0305 | 0.0218 | 1.72 |
| Mg b | 0.0000 | 0.0031 | 0.5000 | 0.0175 | 0.0178 | 0.0315 | 0.0223 | 1.76 |
| Mg a | 0.0000 | 0.3031 | 0.0000 | 0.0197 | 0.0278 | 0.0308 | 0.0261 | 2.06 |
| Mg b | 0.5000 | 0.1040 | 0.5000 | 0.0175 | 0.0178 | 0.0315 | 0.0223 | 1.76 |
| Te a | 0.5000 | 0.1895 | 0.0000 | 0.0180 | 0.0181 | 0.0236 | 0.0199 | 1.57 |
| Te a | 0.5000 | 0.4168 | 0.0000 | 0.0180 | 0.0181 | 0.0236 | 0.0199 | 1.57 |
| I c | 0.8752 | 0.3035 | 0.6208 | 0.0166 | 0.0174 | 0.0208 | 0.0182 | 1.44 |
| I c | 0.6265 | 0.4035 | 0.3804 | 0.0169 | 0.0171 | 0.0216 | 0.0185 | 1.46 |
| I c | 0.8846 | 0.0043 | 0.1257 | 0.0195 | 0.0392 | 0.0400 | 0.0329 | 2.60 |
| I c | 0.8766 | 0.4026 | 0.1232 | 0.0202 | 0.0233 | 0.0365 | 0.0267 | 2.10 |
| I c | 0.3601 | 0.3031 | 0.1273 | 0.0204 | 0.0219 | 0.0229 | 0.0218 | 1.72 |
| I c | 0.8765 | 0.2038 | 0.1234 | 0.0202 | 0.0233 | 0.0365 | 0.0267 | 2.10 |
| I c | 0.6265 | 0.2037 | 0.3804 | 0.0169 | 0.0171 | 0.0216 | 0.0185 | 1.46 |
| I c | 0.3839 | 0.1019 | 0.1254 | 0.0195 | 0.0392 | 0.0400 | 0.0329 | 2.60 |
| I c | 0.8751 | 0.1033 | 0.6207 | 0.0170 | 0.0174 | 0.0231 | 0.0192 | 1.51 |
| I c | 0.6250 | 0.0038 | 0.3793 | 0.0170 | 0.0174 | 0.0231 | 0.0192 | 1.51 |

| T (K) | Mean U of Mg | Mean U of Te | Mean U of I |
| --- | --- | --- | --- |
| 0 | 0.0044 | 0.0017 | 0.0022 |
| 100 | 0.0088 | 0.0069 | 0.0081 |
| 200 | 0.0155 | 0.0133 | 0.0157 |
| 300 | 0.0226 | 0.0199 | 0.0234 |
| 400 | 0.0298 | 0.0265 | 0.0312 |
| 600 | 0.0444 | 0.0396 | 0.0467 |
| 900 | 0.0663 | 0.0594 | 0.0701 |

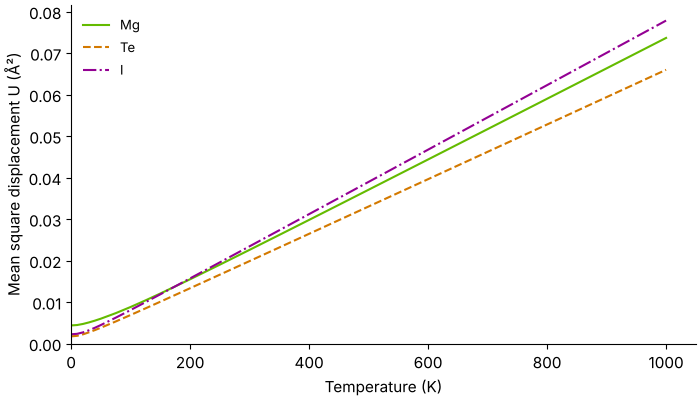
The harmonic mean square displacement along one direction in S8, averaged over directions and over each element's atoms. What remains at 0 K is zero-point motion.

#### The strongest X-ray line, worked through

For 1 5 −3, d = 2.9916 Å, so 2θ = 29.84° and sin θ/λ = 0.1671 per Å. Each element's sum is over its atoms in the calculated cell of 28, and holds their phases and thermal factors.

| Element | f (electrons) | Sum, real part | Imaginary part |
| --- | --- | --- | --- |
| Mg | 9.21 | −5.668 | −0.625 |
| Te | 43.71 | −1.734 | −0.170 |
| I | 44.52 | −18.821 | −1.989 |

Adding f times each sum gives |F| = 971.2 electrons. The line's strength is |F|² times the number of equivalent reflections, 4, times the Lorentz and polarisation factor (1 + cos²2θ)/(sin²θ·cos θ) = 27.4. Neutrons have the same form without the factor 1 + cos²2θ.

#### Lines

From 2θ = 3.1° to 70°, 66 distinct reflections reach 1% of the strongest for X-rays or for neutrons. Reflections that overlap are listed apart.

| h k l | d (Å) | 2θ (°) | Equivalents | X-ray F (electrons) | X-ray strength (strongest = 100) | Neutron F (fm) | Neutron strength (strongest = 100) |
| --- | --- | --- | --- | --- | --- | --- | --- |
| 0 0 1 | 13.9440 | 6.33 | 2 | 44.6 | 2.5 | 11.0 | 6.4 |
| 0 2 0 | 10.5203 | 8.40 | 2 | 25.8 | 0.5 | 7.0 | 1.5 |
| 0 2 1 | 8.3982 | 10.53 | 4 | 24.6 | 0.6 | 6.8 | 1.8 |
| 0 0 2 | 6.9720 | 12.69 | 2 | 194.4 | 11.8 | 46.4 | 28.8 |
| 1 1 0 | 6.7851 | 13.04 | 4 | 55.5 | 1.8 | 2.5 | 0.2 |
| 1 1 −1 | 6.5415 | 13.53 | 4 | 52.8 | 1.5 | 2.2 | 0.1 |
| 1 1 1 | 5.7393 | 15.43 | 4 | 59.4 | 1.5 | 3.0 | 0.2 |
| 1 1 −2 | 5.3222 | 16.64 | 4 | 53.7 | 1.0 | 2.5 | 0.1 |
| 1 3 0 | 5.0131 | 17.68 | 4 | 72.4 | 1.7 | 12.7 | 2.2 |
| 0 4 1 | 4.9216 | 18.01 | 4 | 77.6 | 1.8 | 5.3 | 0.4 |
| 1 3 −1 | 4.9124 | 18.04 | 4 | 77.3 | 1.8 | 13.1 | 2.3 |
| 1 3 1 | 4.5441 | 19.52 | 4 | 57.9 | 0.9 | 11.0 | 1.4 |
| 1 3 −2 | 4.3285 | 20.50 | 4 | 71.1 | 1.2 | 12.7 | 1.7 |
| 0 4 2 | 4.1991 | 21.14 | 4 | 86.2 | 1.6 | 6.6 | 0.4 |
| 1 5 −1 | 3.5902 | 24.78 | 4 | 121.5 | 2.3 | 39.8 | 11.4 |
| 2 0 0 | 3.5840 | 24.82 | 2 | 149.1 | 1.7 | 43.1 | 6.7 |
| 0 0 4 | 3.4860 | 25.53 | 2 | 740.2 | 40.5 | 59.1 | 11.9 |
| 2 0 −2 | 3.4413 | 25.87 | 2 | 739.0 | 39.2 | 58.7 | 11.4 |
| 1 5 1 | 3.4387 | 25.89 | 4 | 750.2 | 80.7 | 60.2 | 24.0 |
| 1 5 −3 | 2.9916 | 29.84 | 4 | 971.2 | 100.0 | 140.7 | 100.0 |
| 2 0 2 | 2.9827 | 29.93 | 2 | 978.1 | 50.4 | 141.8 | 50.5 |
| 2 0 −4 | 2.7505 | 32.53 | 2 | 79.1 | 0.3 | 34.9 | 2.6 |
| 1 5 3 | 2.7451 | 32.59 | 4 | 89.2 | 0.7 | 36.1 | 5.6 |
| 0 0 6 | 2.3240 | 38.71 | 2 | 52.9 | 0.1 | 30.9 | 1.5 |
| 1 5 −5 | 2.3123 | 38.92 | 4 | 172.9 | 1.8 | 46.5 | 6.7 |
| 2 0 4 | 2.3057 | 39.03 | 2 | 164.4 | 0.8 | 45.6 | 3.2 |
| 2 0 −6 | 2.1269 | 42.47 | 2 | 828.6 | 16.8 | 132.8 | 23.4 |
| 1 5 5 | 2.1225 | 42.56 | 4 | 826.9 | 33.3 | 132.6 | 46.4 |
| 0 10 0 | 2.1041 | 42.95 | 2 | 817.4 | 15.9 | 132.1 | 22.7 |
| 3 5 −1 | 2.1022 | 42.99 | 4 | 830.8 | 32.9 | 134.3 | 46.7 |
| 0 10 2 | 2.0143 | 44.97 | 4 | 111.8 | 0.5 | 39.0 | 3.6 |
| 3 5 −3 | 2.0143 | 44.97 | 4 | 145.1 | 0.9 | 43.8 | 4.6 |
| 3 5 1 | 2.0111 | 45.04 | 4 | 115.9 | 0.6 | 40.0 | 3.8 |
| 1 5 −7 | 1.8152 | 50.22 | 4 | 546.3 | 10.0 | 53.3 | 5.6 |
| 2 10 0 | 1.8145 | 50.24 | 4 | 87.6 | 0.3 | 35.9 | 2.6 |
| 4 0 −2 | 1.8137 | 50.27 | 2 | 83.8 | 0.1 | 35.9 | 1.3 |
| 2 0 6 | 1.8109 | 50.35 | 2 | 542.6 | 4.9 | 52.6 | 2.7 |
| 3 5 −5 | 1.8025 | 50.60 | 4 | 546.3 | 9.8 | 52.7 | 5.5 |
| 0 10 4 | 1.8014 | 50.63 | 4 | 570.4 | 10.7 | 56.4 | 6.2 |
| 3 5 3 | 1.7979 | 50.74 | 4 | 551.0 | 9.9 | 53.3 | 5.5 |
| 2 10 −2 | 1.7951 | 50.82 | 4 | 570.6 | 10.6 | 56.2 | 6.1 |
| 4 0 0 | 1.7920 | 50.92 | 2 | 542.6 | 4.8 | 51.8 | 2.6 |
| 0 0 8 | 1.7430 | 52.46 | 2 | 723.5 | 7.9 | 124.5 | 14.3 |
| 4 0 −4 | 1.7206 | 53.19 | 2 | 731.5 | 7.9 | 127.6 | 14.7 |
| 2 10 2 | 1.7193 | 53.23 | 4 | 718.0 | 15.1 | 125.4 | 28.3 |
| 2 0 −8 | 1.6877 | 54.31 | 2 | 176.1 | 0.4 | 47.4 | 2.0 |
| 1 5 7 | 1.6845 | 54.42 | 4 | 158.3 | 0.7 | 44.9 | 3.5 |
| 2 10 −4 | 1.6712 | 54.89 | 4 | 39.9 | 0.0 | 28.7 | 1.4 |
| 4 0 2 | 1.6668 | 55.05 | 2 | 85.5 | 0.1 | 35.8 | 1.1 |
| 3 5 −7 | 1.5613 | 59.13 | 4 | 24.0 | 0.0 | 25.7 | 1.0 |
| 3 5 5 | 1.5567 | 59.31 | 4 | 45.7 | 0.0 | 29.1 | 1.3 |
| 4 0 −6 | 1.5567 | 59.32 | 2 | 154.4 | 0.3 | 45.5 | 1.6 |
| 2 10 4 | 1.5542 | 59.42 | 4 | 109.8 | 0.3 | 38.6 | 2.3 |
| 2 10 −6 | 1.4958 | 61.99 | 4 | 634.4 | 8.4 | 117.5 | 19.7 |
| 4 0 4 | 1.4914 | 62.20 | 2 | 654.3 | 4.4 | 121.2 | 10.4 |
| 0 0 10 | 1.3944 | 67.07 | 2 | 161.0 | 0.2 | 45.1 | 1.3 |
| 2 0 −10 | 1.3837 | 67.65 | 2 | 423.3 | 1.5 | 46.0 | 1.3 |
| 1 5 9 | 1.3815 | 67.78 | 4 | 434.1 | 3.2 | 47.7 | 2.9 |
| 4 0 −8 | 1.3753 | 68.13 | 2 | 423.8 | 1.5 | 45.3 | 1.3 |
| 4 10 −2 | 1.3737 | 68.21 | 4 | 49.4 | 0.0 | 29.8 | 1.1 |
| 5 5 −1 | 1.3727 | 68.27 | 4 | 93.7 | 0.1 | 37.2 | 1.7 |
| 2 10 6 | 1.3725 | 68.28 | 4 | 454.1 | 3.5 | 50.3 | 3.1 |
| 1 15 1 | 1.3655 | 68.68 | 4 | 481.1 | 3.9 | 54.2 | 3.6 |
| 5 5 −3 | 1.3648 | 68.72 | 4 | 435.7 | 3.2 | 46.3 | 2.6 |
| 4 10 0 | 1.3643 | 68.75 | 4 | 455.4 | 3.5 | 49.7 | 3.0 |
| 3 5 −9 | 1.3437 | 69.96 | 4 | 571.9 | 5.3 | 111.2 | 14.9 |

### Limits

As a test, six supercells were drawn from the harmonic phonons' own distribution of displacements, with zero-point motion. This is the rms force that the harmonic constants miss in them, as a share of the whole, at the first of 100, 300 and 600 K where it passes 40%. A large share need not shift an element's mean frequency much.

| T (K) | All atoms of S8 | Mg | Te | I |
| --- | --- | --- | --- | --- |
| 600 | 41% | 45% | 38% | 39% |

Texture, absorption, anomalous scattering and diffuse scattering are left out. With the force constants interpolated between the supercell's own wave vectors, S8 has imaginary modes down to 0.07i THz, which are left out of any sum that meets them. At q = (1/9, −1/27, −2/27) in the conventional cell's reciprocal axes, interpolation gives 0.07i THz, and a supercell that holds that wave vector gives 0.17 THz. So that mode is an artefact of the interpolation. In S8 41% of the rms force at 600 K isn't harmonic, so its values at that temperature and above are rough. No separate long-range electric term is added to the phonons, so the splitting of longitudinal from transverse optical modes is missing at Γ and rough near it.



Further known sources of error: the form of the fit or interpolation.

## Local structure and the atoms' vibrations of polymorph S8

The phonons here are calculated in the learned interatomic potential that was used for the structure search.

Total scattering and X-ray absorption fine structure see distances between atoms, blurred by vibration. Neighbours tend to move together, so the blur is less than their separate motions would give. For two atoms joined by the unit vector d, the mean square relative displacement is σ² = d·U₁·d + d·U₂·d − 2⟨(d·u₁)(d·u₂)⟩, where U is an atom's own mean square displacement and the last term is summed over all the phonons with their phases.

### Polymorph S8

The phonons are the learned potential's, from a supercell of 140 atoms and a mesh of 12×8×6 wave vectors. Distances are those of its static structure, with no thermal expansion.

#### Near contacts

Each row is a set of contacts that symmetry makes equal, in the first shell of its two elements. Two elements are listed if their shortest distance is within 1.25 times the larger of their nearest-neighbour distances. A shell ends at the widest gap in their distances that begins within 1.35 times the shortest. σ² is in Å². The last column is the share of the two atoms' separate motion at 300 K that their moving together removes.

| Pair | Length (Å) | In the primitive cell | σ² at 20 K | σ² at 100 K | σ² at 200 K | σ² at 300 K | σ² at 450 K | σ² at 600 K | Correlation |
| --- | --- | --- | --- | --- | --- | --- | --- | --- | --- |
| Mg–I | 2.863 | 2 | 0.0043 | 0.0055 | 0.0084 | 0.0119 | 0.0173 | 0.0228 | 72% |
| Mg–I | 2.897 | 4 | 0.0045 | 0.0058 | 0.0091 | 0.0129 | 0.0188 | 0.0248 | 67% |
| Mg–I | 2.898 | 4 | 0.0046 | 0.0059 | 0.0092 | 0.0130 | 0.0190 | 0.0250 | 69% |
| Mg–I | 2.902 | 4 | 0.0046 | 0.0060 | 0.0094 | 0.0133 | 0.0194 | 0.0257 | 67% |
| Mg–I | 2.902 | 4 | 0.0046 | 0.0059 | 0.0093 | 0.0131 | 0.0192 | 0.0253 | 67% |
| Mg–I | 2.910 | 2 | 0.0047 | 0.0061 | 0.0096 | 0.0136 | 0.0199 | 0.0262 | 65% |
| Mg–I | 2.911 | 4 | 0.0047 | 0.0061 | 0.0097 | 0.0137 | 0.0201 | 0.0265 | 66% |
| Mg–I | 2.913 | 4 | 0.0047 | 0.0061 | 0.0097 | 0.0138 | 0.0201 | 0.0266 | 67% |
| Mg–I | 2.917 | 4 | 0.0047 | 0.0062 | 0.0099 | 0.0140 | 0.0205 | 0.0271 | 66% |
| Mg–I | 2.920 | 4 | 0.0051 | 0.0071 | 0.0117 | 0.0167 | 0.0245 | 0.0324 | 68% |
| Te–I | 2.744 | 4 | 0.0015 | 0.0018 | 0.0028 | 0.0040 | 0.0058 | 0.0076 | 90% |
| Te–I | 2.940 | 4 | 0.0020 | 0.0029 | 0.0050 | 0.0072 | 0.0106 | 0.0141 | 82% |
| Te–I | 3.213 | 4 | 0.0026 | 0.0046 | 0.0082 | 0.0121 | 0.0179 | 0.0238 | 71% |

Where a shell is narrow, a measurement sees its thermal σ² and the static variance of its lengths added together. By kind, and split at any gap of over 0.2 Å, these are:

| Pair | Contacts in the primitive cell | Mean length (Å) | Static variance (Å²) | Thermal σ² at 20 K (Å²) | At 300 K | Range of lengths (Å) | Range of σ² at 300 K |
| --- | --- | --- | --- | --- | --- | --- | --- |
| Mg–I | 36 | 2.905 | 0.0002 | 0.0047 | 0.0137 | 2.863 to 2.920 | 0.0119 to 0.0167 |
| Te–I from 2.74 Å | 8 | 2.842 | 0.0096 | 0.0018 | 0.0056 | 2.744 to 2.940 | 0.0040 to 0.0072 |
| Te–I from 3.21 Å | 4 | 3.213 | 0.0000 | 0.0026 | 0.0121 | 3.213 to 3.213 | 0.0121 to 0.0121 |

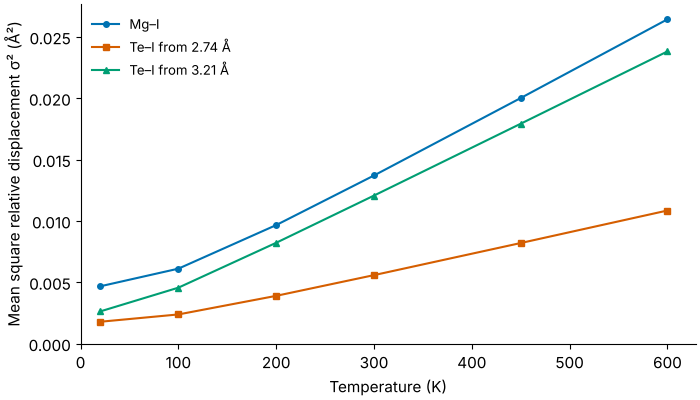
The mean σ² of each kind of near contact in S8. A stiff bond has a small value that rises slowly.

#### Pair distribution

Every pair within 13.5 Å adds a Gaussian of variance σ² at its distance. With ρᵢⱼ(r) the pairs of two elements per Å and per atom, each counted from both of its atoms, ρ the atoms per Å³ and w an element's weight, G(r) = Σ wᵢ·wⱼ·ρᵢⱼ(r)/(⟨w⟩²·r) − 4πr·ρ. Here ρ = 1/36.149. For X-rays w is taken as the atomic number, and for neutrons it is the natural element's scattering length in pymatgen's table. At 300 K, in 1/Å²:

| r (Å) | X-rays | neutrons |
| --- | --- | --- |
| 1.20 | −0.42 | −0.42 |
| 1.30 | −0.45 | −0.45 |
| 1.40 | −0.49 | −0.49 |
| 1.50 | −0.52 | −0.52 |
| 1.60 | −0.56 | −0.56 |
| 1.70 | −0.59 | −0.59 |
| 1.80 | −0.63 | −0.63 |
| 1.90 | −0.66 | −0.66 |
| 2.00 | −0.70 | −0.70 |
| 2.10 | −0.73 | −0.73 |
| 2.20 | −0.76 | −0.76 |
| 2.30 | −0.80 | −0.80 |
| 2.40 | −0.83 | −0.83 |
| 2.50 | −0.87 | −0.86 |
| 2.60 | −0.80 | −0.74 |
| 2.70 | 0.04 | 0.33 |
| 2.80 | 0.50 | 1.72 |
| 2.90 | 0.61 | 2.47 |
| 3.00 | 0.21 | 1.47 |
| 3.10 | −0.46 | −0.08 |
| 3.20 | −0.61 | −0.64 |
| 3.30 | −0.82 | −0.89 |
| 3.40 | −1.08 | −1.10 |
| 3.50 | −1.19 | −1.20 |
| 3.60 | −1.18 | −1.20 |
| 3.70 | −1.03 | −1.10 |
| 3.80 | −0.42 | −0.66 |
| 3.90 | 1.17 | 0.55 |
| 4.00 | 3.72 | 2.55 |
| 4.10 | 5.53 | 4.05 |
| 4.20 | 4.96 | 3.67 |
| 4.30 | 2.77 | 1.93 |
| 4.40 | 0.71 | 0.23 |
| 4.50 | −0.54 | −0.78 |
| 4.60 | −1.10 | −1.21 |
| 4.70 | −1.27 | −1.25 |
| 4.80 | −1.22 | −1.00 |
| 4.90 | −1.02 | −0.49 |
| 5.00 | −0.81 | 0.02 |
| 5.10 | −0.75 | 0.12 |
| 5.20 | −0.91 | −0.26 |
| 5.30 | −1.18 | −0.85 |
| 5.40 | −1.41 | −1.30 |
| 5.50 | −1.43 | −1.49 |
| 5.60 | −1.12 | −1.35 |
| 5.70 | −0.45 | −0.93 |
| 5.80 | 0.19 | −0.51 |
| 5.90 | 0.24 | −0.48 |
| 6.00 | −0.33 | −0.85 |
| 6.10 | −0.93 | −1.16 |
| 6.20 | −1.16 | −1.04 |
| 6.30 | −0.95 | −0.29 |
| 6.40 | −0.46 | 0.92 |
| 6.50 | 0.01 | 1.92 |
| 6.60 | 0.13 | 1.98 |
| 6.70 | −0.03 | 1.20 |
| 6.80 | 0.00 | 0.43 |
| 6.90 | 0.80 | 0.49 |
| 7.00 | 2.49 | 1.52 |
| 7.10 | 4.22 | 2.75 |
| 7.20 | 4.65 | 3.05 |
| 7.30 | 3.37 | 2.04 |
| 7.40 | 1.26 | 0.39 |
| 7.50 | −0.61 | −1.07 |
| 7.60 | −1.78 | −1.98 |
| 7.70 | −2.33 | −2.41 |
| 7.80 | −2.47 | −2.51 |
| 7.90 | −2.29 | −2.35 |
| 8.00 | −1.77 | −1.90 |

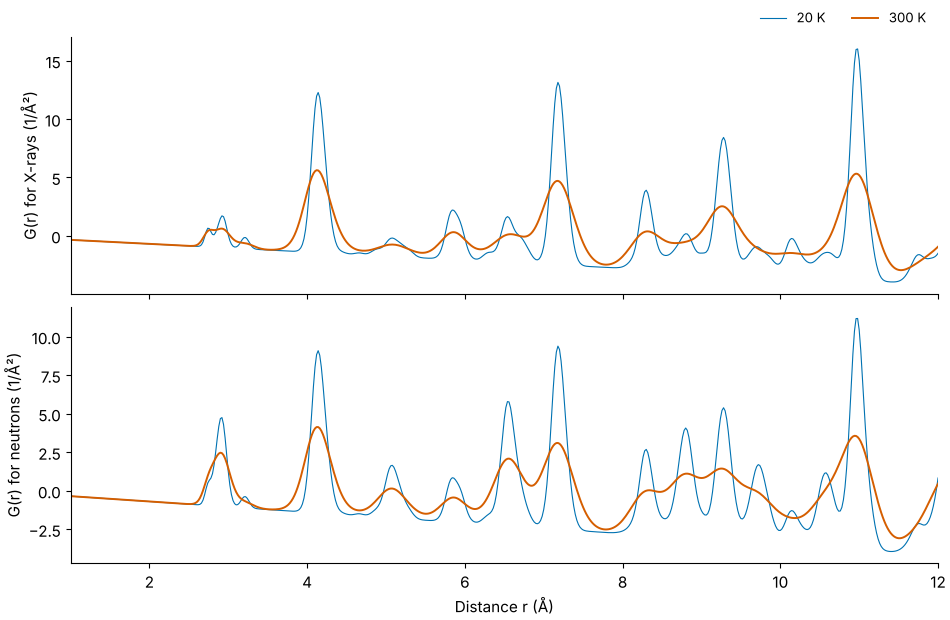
The reduced pair distribution function of S8 at 20 and 300 K, weighted for X-rays and for neutrons. The peaks' widths come from harmonic vibration alone, with no instrument's blur.

#### Kinetic energies and isotopes

An atom's kinetic energy K is half of its share of every mode's energy, and its mean force constant is its mass times its mean square angular frequency. K exceeds the classical 3kT/2 by an amount that, when hot, goes as the force constant over the mass, so among one element's sites the stiffest draws the heavy isotopes most. Modes too soft to count elsewhere are given their classical energy here. For a nominal isotope one unit heavier than the element's mean mass m, whether or not it has one, ln β = (K/kT − 3/2)/(m + 1), to first order in the mass. For the first site below at 300 K that is (41.759/25.852 − 1.5)/(24.30 + 1) = 4.56×10⁻³. Between two phases at equilibrium the difference of their 1000 ln β is the vibrational part of the fractionation, per thousand. In the heaviest elements the nucleus's size matters more.

| Element | Atoms | Nearest neighbour (Å) | K at 20 K (meV) | K at 300 K | K at 600 K | Force constant (N/m) | 1000 ln β at 300 K | At 600 K |
| --- | --- | --- | --- | --- | --- | --- | --- | --- |
| Mg | 2 | 2.897 | 18.171 | 41.759 | 79.067 | 58 | 4.56 | 1.15 |
| Mg | 1 | 2.902 | 18.230 | 41.778 | 79.077 | 59 | 4.59 | 1.16 |
| Mg | 2 | 2.898 | 18.116 | 41.741 | 79.057 | 58 | 4.53 | 1.15 |
| Mg | 1 | 2.863 | 17.666 | 41.611 | 78.991 | 56 | 4.33 | 1.10 |
| Te | 2 | 2.744 | 11.481 | 40.140 | 78.243 | 139 | 0.41 | 0.10 |
| I | 2 | 2.902 | 7.641 | 39.348 | 77.842 | 58 | 0.17 | 0.04 |
| I | 4 | 2.897 | 7.701 | 39.360 | 77.848 | 59 | 0.18 | 0.04 |
| I | 4 | 2.744 | 6.845 | 39.316 | 77.827 | 55 | 0.16 | 0.04 |
| I | 4 | 2.920 | 7.071 | 39.279 | 77.808 | 51 | 0.15 | 0.04 |
| I | 2 | 2.863 | 7.278 | 39.279 | 77.807 | 51 | 0.15 | 0.04 |
| I | 4 | 2.911 | 7.522 | 39.327 | 77.832 | 56 | 0.17 | 0.04 |

### Limits

As a test, six supercells were drawn from the harmonic phonons' own distribution of displacements, with zero-point motion. This is the rms force that the harmonic constants miss in them, as a share of the whole, at the first of 100, 300 and 600 K where it passes 40%. A large share need not shift an element's mean frequency much.

| T (K) | All atoms of S8 | Mg | Te | I |
| --- | --- | --- | --- | --- |
| 600 | 41% | 45% | 38% | 39% |

The motion is harmonic, so the peaks are symmetric. These values have no error bar of their own. With the force constants interpolated between the supercell's own wave vectors, S8 has imaginary modes down to 0.07i THz, which are left out of any sum that meets them. At q = (1/9, −1/27, −2/27) in the conventional cell's reciprocal axes, interpolation gives 0.07i THz, and a supercell that holds that wave vector gives 0.17 THz. So that mode is an artefact of the interpolation. In S8 41% of the rms force at 600 K isn't harmonic, so its values at that temperature and above are rough. No separate long-range electric term is added to the phonons, so the splitting of longitudinal from transverse optical modes is missing at Γ and rough near it.

## Optical properties of Mg3TeI10 in polymorph S8

It is one ordered structure, in space group C2.

#### Set-up

The cell has 28 atoms, and these vectors in Å, which fix the axes x, y and z and all fractional coordinates: a₁ = (-7.2239, 0.0000, 0.0055); a₂ = (-3.6119, 10.4394, 0.0027); a₃ = (2.4450, 0.0000, -13.8120). The ground state is that of r²SCAN+rVV10 in VASP, at 600 eV on a 4×3×2 mesh, with 164 valence electrons.

```
       N       E                     dE             d eps       ncg     rms          rms(c)
DAV:   1    -0.584852352795E+03   -0.58485E+03   -0.58622E+00  3390   0.730E+00    0.543E+00
DAV:   2    -0.584666735860E+03    0.18562E+00   -0.56881E-01  3795   0.197E+00    0.642E+00
DAV:   3    -0.584665626172E+03    0.11097E-02   -0.69911E-02  4305   0.542E-01    0.506E+00
DAV:   4    -0.584644280331E+03    0.21346E-01   -0.48969E-02  3795   0.560E-01    0.118E+00
DAV:   5    -0.584645504595E+03   -0.12243E-02   -0.15140E-02  4080   0.250E-01    0.478E-01
DAV:   6    -0.584645374065E+03    0.13053E-03   -0.47446E-04  4245   0.545E-02    0.394E-01
DAV:   7    -0.584645228589E+03    0.14548E-03   -0.38692E-04  4245   0.511E-02    0.121E-01
DAV:   8    -0.584645243474E+03   -0.14884E-04   -0.31127E-04  4020   0.380E-02    0.994E-02
DAV:   9    -0.584645238076E+03    0.53977E-05   -0.33327E-05  3780   0.154E-02
   1 F= -.58464524E+03 E0= -.58464524E+03  d E =-.624223E-16
```

Its density was then held while many empty bands were found on other meshes. ε₂ is the sum of the squared dipoles of all the vertical transitions at each energy, integrated by tetrahedra, and ε₁ follows from it by the Kramers–Kronig relation. This treats electrons and holes as independent, so it has no excitons, no local fields and no transitions that need a phonon. These are the optical run's main settings.

```
ENCUT = 600
NBANDS = 373
ISMEAR = -5
SIGMA = 0.03
METAGGA = R2SCAN
LUSE_VDW = True
BPARAM = 11.95
CPARAM = 0.0093
ICHARG = 11
LOPTICS = True
OMEGAMAX = 120
NEDOS = 12001
CSHIFT = 1e-06
```

#### Convergence

On the 3×2×2 mesh VASP's real part begins with the static tensor:

```
  frequency dependent      REAL DIELECTRIC FUNCTION (independent particle, no local field effects) density-density
     E(ev)        X           Y           Z          XY          YZ          ZX
    0.000000    6.449332    6.006264    5.892422   -0.000000   -0.000000    0.164032
```

On the 4×3×2 mesh VASP's real part begins with the static tensor:

```
  frequency dependent      REAL DIELECTRIC FUNCTION (independent particle, no local field effects) density-density
     E(ev)        X           Y           Z          XY          YZ          ZX
    0.000000    6.445834    5.968226    5.886919   -0.000000   -0.000000    0.165770
```

| Mesh | Distinct points | Bands | Complete to (eV) | Least direct gap (eV) | ε₁(0) along x | Along y | Along z | Mean |
| --- | --- | --- | --- | --- | --- | --- | --- | --- |
| 3×2×2 | 8 | 390 | 23.95 | 2.170 | 6.449 | 6.006 | 5.892 | 6.116 |
| 4×3×2 | 14 | 420 | 25.35 | 2.137 | 6.446 | 5.968 | 5.887 | 6.100 |

A run is complete up to its top band's lowest level, measured from the valence top. VASP rounds the number of bands up to suit its processors, so two meshes can have unlike numbers. The finer mesh is the one used from here on. As a check, the static limit was also summed directly from the dipoles at the mesh's points, as ε = 1 + (8π e²/V) Σ w r²/ΔE, where r² is the squared dipole as a mean over x, y and z, with e² = 14.400 eV Å, V = 1041.47 Å³ and w each point's weight with its spins. That gives 6.103, against 6.100 from VASP. Up to 21 eV, where both runs are complete, this sum is 6.094 on the coarser mesh and 6.087 on the finer. The table shows how this sum and the oscillator strengths build up with the transitions' energy.

| Up to (eV) | ε₁(0) so far | Electrons' worth of strength |
| --- | --- | --- |
| 3 | 2.326 | 6.77 |
| 4 | 3.243 | 14.73 |
| 5 | 3.403 | 17.09 |
| 6 | 3.699 | 24.12 |
| 7 | 4.256 | 42.19 |
| 8 | 4.957 | 71.92 |
| 9 | 5.392 | 95.43 |
| 10 | 5.622 | 111.02 |
| 12 | 5.879 | 133.88 |
| 14 | 5.980 | 146.64 |
| 16 | 6.032 | 155.33 |
| 18 | 6.063 | 161.97 |
| 20 | 6.081 | 166.92 |
| 22 | 6.092 | 170.38 |
| 24 | 6.098 | 172.75 |
| 26 | 6.101 | 174.46 |
| 28 | 6.102 | 175.04 |
| 30 | 6.103 | 175.15 |
| all | 6.103 | 175.23 |

A complete set of bands would give about the cell's 164 electrons, so 0 are missing, all in transitions above 25.35 eV. One electron's strength at the energy ΔE adds (4π e² ħ²/mV)/ΔE² = 1.32 eV²/ΔE² to the static permittivity. So the permittivity here is too low, by at most 0 × 1.32/25.35² = 0.00, and by less as far as those transitions lie higher.

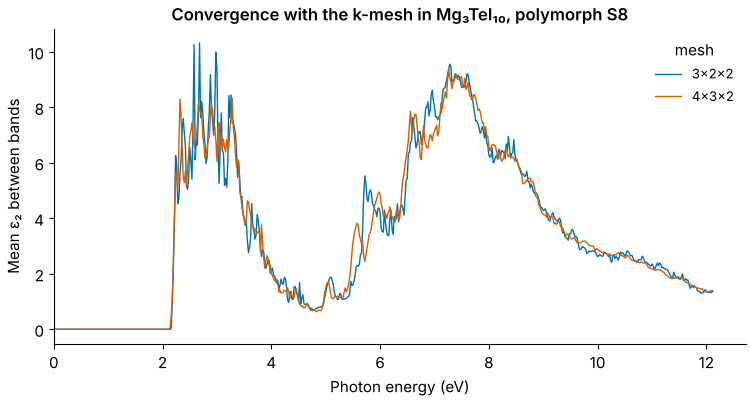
The mean ε₂ of transitions between bands on each k-mesh, as calculated, with no shift and no further smoothing.

#### The gap

The band edges were sought on the finer mesh and in a further run at the held density, at Γ and at the band edges' own points. These are VASP's levels in eV round the gap, where the edges and the least direct gap lie.

```
 k-point     2 :       0.0000    0.0000   -0.5000
  band No.  band energies     occupation
     81       2.0382      2.00000
     82       2.1062      2.00000
     83       4.3099      0.00000
     84       4.3114      0.00000
 k-point     1 :       0.2500    0.0000    0.5000
  band No.  band energies     occupation
     81       1.9975      2.00000
     82       2.0672      2.00000
     83       4.2046      0.00000
     84       4.2885      0.00000
```

So r²SCAN+rVV10 has the valence top at (0, 0, -0.5) and the conduction bottom at (0.25, 0, 0.5), and its gap is 4.2046 − 2.1062 = 2.098 eV. The least direct gap is 2.137 eV, at (0.25, 0, 0.5).

A semilocal functional tends to make gaps too narrow, so the levels were calculated again in the hybrid HSE06. A gap needs fewer k-points than a spectrum does. It was run at 500 eV on a 3×2×2 mesh, with the band edges' own points added at no weight where the mesh lacks them. r²SCAN was run first with the same settings and no rVV10, to give the starting orbitals and a gap to compare with.

```
 k-point     5 :       0.0000    0.0000    0.5000
  band No.  band energies     occupation
     81       2.0391      2.00000
     82       2.1063      2.00000
     83       4.3160      0.00000
     84       4.3172      0.00000
 k-point     9 :       0.2500    0.0000    0.5000
  band No.  band energies     occupation
     81       1.9987      2.00000
     82       2.0677      2.00000
     83       4.2127      0.00000
     84       4.2956      0.00000
```

Its gap is 4.2127 − 2.1063 = 2.106 eV, and its least direct gap among these few points 2.145 eV. The hybrid then took these settings and cycles.

```
ENCUT = 500
NBANDS = 100
GGA = PE
LHFCALC = True
HFSCREEN = 0.20787
PRECFOCK = Fast
```

```
       N       E                     dE             d eps       ncg     rms          rms(c)
DAV:   1    -0.795862740960E+02   -0.79586E+02   -0.32226E+00  1980   0.683E+00    0.846E-01
DAV:   2    -0.796149733034E+02   -0.28699E-01   -0.17964E-01  2620   0.112E+00    0.760E-01
DAV:   3    -0.796102376605E+02    0.47356E-02   -0.89845E-03  2700   0.285E-01    0.586E-01
DAV:   4    -0.796077404924E+02    0.24972E-02   -0.39071E-03  2440   0.153E-01    0.435E-01
DAV:   5    -0.796067315719E+02    0.10089E-02   -0.16074E-03  2040   0.974E-02    0.326E-01
DAV:   6    -0.796062336652E+02    0.49791E-03   -0.50271E-04  1300   0.608E-02    0.247E-01
DAV:   7    -0.796059797221E+02    0.25394E-03   -0.29494E-04  1340   0.489E-02
   1 F= -.79605980E+02 E0= -.79605980E+02  d E =-.183158E-14
```

These are its levels at every point that was run.

```
 k-point     1 :       0.0000    0.0000    0.0000
  band No.  band energies     occupation
     81       1.6620      2.00000
     82       1.7665      2.00000
     83       4.4535      0.00000
     84       4.4553      0.00000
 k-point     2 :       0.3333    0.0000    0.0000
  band No.  band energies     occupation
     81       1.6352      2.00000
     82       1.7122      2.00000
     83       4.3646      0.00000
     84       4.4608      0.00000
 k-point     3 :       0.0000    0.5000    0.0000
  band No.  band energies     occupation
     81       1.6513      2.00000
     82       1.6830      2.00000
     83       4.4133      0.00000
     84       4.4194      0.00000
 k-point     4 :       0.3333    0.5000    0.0000
  band No.  band energies     occupation
     81       1.6169      2.00000
     82       1.6418      2.00000
     83       4.4168      0.00000
     84       4.5087      0.00000
 k-point     5 :       0.0000    0.0000    0.5000
  band No.  band energies     occupation
     81       1.6289      2.00000
     82       1.7889      2.00000
     83       4.4372      0.00000
     84       4.4564      0.00000
 k-point     6 :       0.3333    0.0000    0.5000
  band No.  band energies     occupation
     81       1.6320      2.00000
     82       1.7131      2.00000
     83       4.3551      0.00000
     84       4.4481      0.00000
 k-point     7 :       0.0000    0.5000    0.5000
  band No.  band energies     occupation
     81       1.5394      2.00000
     82       1.7211      2.00000
     83       4.4027      0.00000
     84       4.4167      0.00000
 k-point     8 :       0.3333    0.5000    0.5000
  band No.  band energies     occupation
     81       1.5783      2.00000
     82       1.6325      2.00000
     83       4.4126      0.00000
     84       4.5035      0.00000
 k-point     9 :       0.2500    0.0000    0.5000
  band No.  band energies     occupation
     81       1.6578      2.00000
     82       1.7219      2.00000
     83       4.3600      0.00000
     84       4.4294      0.00000
```

The valence top lies at (0, 0, 0.5) and the conduction bottom at (0.333, 0, 0.5), so the gap is 4.3551 − 1.7889 = 2.566 eV. Among these points the least direct gap is 2.638 eV, at (0.25, 0, 0.5). At the same settings the hybrid thus changes the gap by +0.460 eV. Those settings, with no rVV10, a lower cutoff and fewer points, take the gap from r²SCAN+rVV10's 2.098 to 2.106 eV, which no error bar here covers. Against the gap of the spectrum's own bands, HSE06's lies 2.5662 − 2.0984 = 0.4678 eV higher. Moving all their empty levels up by that puts their least direct gap at 2.137 + 0.468 = 2.61 eV.

For an error bar both were run again on a 2×1×1 mesh. First r²SCAN, then HSE06:

```
 k-point     3 :       0.0000    0.0000   -0.5000
  band No.  band energies     occupation
     81       2.0418      2.00000
     82       2.1092      2.00000
     83       4.3147      0.00000
     84       4.3158      0.00000
 k-point     4 :       0.2500    0.0000    0.5000
  band No.  band energies     occupation
     81       1.9988      2.00000
     82       2.0704      2.00000
     83       4.2117      0.00000
     84       4.2948      0.00000
```

```
 k-point     3 :       0.0000    0.0000   -0.5000
  band No.  band energies     occupation
     81       1.6237      2.00000
     82       1.7845      2.00000
     83       4.4413      0.00000
     84       4.4609      0.00000
 k-point     4 :       0.2500    0.0000    0.5000
  band No.  band energies     occupation
     81       1.6558      2.00000
     82       1.7215      2.00000
     83       4.3593      0.00000
     84       4.4282      0.00000
```

Here the gaps are 4.2117 − 2.1092 = 2.103 eV and 4.3593 − 1.7845 = 2.575 eV, so the hybrid's change is +0.472 eV. HSE06's gaps on the two meshes differ by |2.5662 − 2.5748| = 0.0086 eV.

Heavy atoms' orbitals make up part of the band edges, so r²SCAN was also run with spinors and spin–orbit coupling, self-consistently on a 2×1×1 mesh with the band edges' own points added. Without the coupling it gave edges that are already printed above. These are the edges with it, where each level holds one electron.

```
 k-point     1 :       0.0000    0.0000    0.0000
  band No.  band energies     occupation
    161       2.2918      1.00000
    162       2.2918      1.00000
    163       2.3651      1.00000
    164       2.3651      1.00000
    165       4.1300      0.00000
    166       4.1300      0.00000
    167       4.2690      0.00000
    168       4.2690      0.00000
 k-point     3 :       0.0000    0.0000   -0.5000
  band No.  band energies     occupation
    161       2.2697      1.00000
    162       2.2697      1.00000
    163       2.3513      1.00000
    164       2.3513      1.00000
    165       4.1296      0.00000
    166       4.1296      0.00000
    167       4.2734      0.00000
    168       4.2734      0.00000
```

The gap goes from 4.2117 − 2.1092 = 2.103 eV to 4.1296 − 2.3651 = 1.764 eV, a change of -0.338 eV. Added to HSE06's gap, that gives 2.23 eV. The spectrum below leaves the coupling out.

#### Which transitions are allowed

A transition's oscillator strength along an axis is f = ΔE |r|² / (ħ²/2m), with r the dipole between its two states, read from VASP's file WAVEDER. It is added up over degenerate levels, for one spin. ħ²/2m is 3.810 eV Å². Here and below, physical constants are CODATA's. V1 is the highest filled band and C1 the lowest empty one. Here a transition counts as allowed if f reaches 0.05 along some axis, as forbidden if it stays under 0.001, and as weak in between. These are the lowest at the points of the further run, among those from at most the 11 highest filled bands to at most the 7 lowest empty ones, with r²SCAN+rVV10's own energies.

At (0.25, 0, 0.5):

| ΔE (eV) | From | To | r² along x, y, z (Å²) | f along x | f along y | f along z | Kind |
| --- | --- | --- | --- | --- | --- | --- | --- |
| 2.137 | V1 (I p 98%) | C1 (I p 48% and Te p 43%) | 0.0107, 0.0097, 0.0005 | 0.0060 | 0.0054 | 0.0003 | weak |
| 2.207 | V2 (I p 91%) | C1 (I p 48% and Te p 43%) | 0.0020, 1.2434, 0.0002 | 0.0011 | 0.7203 | 0.0001 | allowed |
| 2.221 | V1 (I p 98%) | C2 (I p 48% and Te p 44%) | 0.1568, 0.1442, 0.0043 | 0.0914 | 0.0841 | 0.0025 | allowed |
| 2.291 | V2 (I p 91%) | C2 (I p 48% and Te p 44%) | 1.0540, 0.0240, 0.0928 | 0.6338 | 0.0144 | 0.0558 | allowed |
| 2.291 | V3 (I p 97%) | C1 (I p 48% and Te p 43%) | 0.4330, 0.2116, 0.0765 | 0.2604 | 0.1272 | 0.0460 | allowed |
| 2.375 | V3 (I p 97%) | C2 (I p 48% and Te p 44%) | 0.0335, 0.0027, 0.0048 | 0.0209 | 0.0017 | 0.0030 | weak |
| 2.385 | V4 (I p 98%) | C1 (I p 48% and Te p 43%) | 0.0412, 0.0008, 0.0024 | 0.0258 | 0.0005 | 0.0015 | weak |
| 2.406 | V5 (I p 98%) | C1 (I p 48% and Te p 43%) | 0.1092, 0.0173, 0.0006 | 0.0689 | 0.0109 | 0.0003 | allowed |
| 2.410 | V1 (I p 98%) | C3 (I p 49% and Te p 43%) | 0.0131, 0.1706, 0.0764 | 0.0083 | 0.1079 | 0.0483 | allowed |
| 2.468 | V4 (I p 98%) | C2 (I p 48% and Te p 44%) | 0.1606, 0.0076, 0.0013 | 0.1041 | 0.0049 | 0.0008 | allowed |
| 2.479 | V6 (I p 98%) | C1 (I p 48% and Te p 43%) | 0.0481, 0.0042, 0.0031 | 0.0313 | 0.0027 | 0.0020 | weak |
| 2.480 | V2 (I p 91%) | C3 (I p 49% and Te p 43%) | 0.1442, 0.0366, 0.3321 | 0.0939 | 0.0238 | 0.2162 | allowed |

At (0, 0, -0.5):

| ΔE (eV) | From | To | r² along x, y, z (Å²) | f along x | f along y | f along z | Kind |
| --- | --- | --- | --- | --- | --- | --- | --- |
| 2.204 | V1 (I p 94%) | C1+2 (I p 48% and Te p 45%) | 1.5713, 0.0000, 0.0028 | 0.9092 | 0.0000 | 0.0016 | allowed |
| 2.211 | V1 (I p 94%) | C3 (I p 47% and Te p 44%) | 0.0199, 0.0000, 0.0000 | 0.0115 | 0.0000 | 0.0000 | weak |
| 2.272 | V2 (I p 99%) | C1+2 (I p 48% and Te p 45%) | 0.2454, 0.0120, 0.0301 | 0.1464 | 0.0071 | 0.0180 | allowed |
| 2.279 | V2 (I p 99%) | C3 (I p 47% and Te p 44%) | 0.0000, 0.8100, 0.0000 | 0.0000 | 0.4846 | 0.0000 | allowed |
| 2.321 | V3 (I p 98%) | C1+2 (I p 48% and Te p 45%) | 0.0000, 0.1484, 0.0000 | 0.0000 | 0.0904 | 0.0000 | allowed |
| 2.327 | V1 (I p 94%) | C4 (I p 48% and Te p 44%) | 0.0001, 0.0000, 0.0000 | 0.0001 | 0.0000 | 0.0000 | forbidden |
| 2.328 | V3 (I p 98%) | C3 (I p 47% and Te p 44%) | 0.0000, 0.0017, 0.0000 | 0.0000 | 0.0011 | 0.0000 | weak |
| 2.367 | V4 (I p 93%) | C1+2 (I p 48% and Te p 45%) | 2.1762, 0.0002, 0.0320 | 1.3519 | 0.0001 | 0.0199 | allowed |
| 2.374 | V4 (I p 93%) | C3 (I p 47% and Te p 44%) | 0.0769, 0.0000, 0.0035 | 0.0479 | 0.0000 | 0.0022 | weak |
| 2.382 | V5 (I p 96%) | C1+2 (I p 48% and Te p 45%) | 0.0775, 0.0003, 0.0058 | 0.0485 | 0.0002 | 0.0036 | weak |
| 2.389 | V5 (I p 96%) | C3 (I p 47% and Te p 44%) | 2.9496, 0.0000, 0.3069 | 1.8494 | 0.0000 | 0.1924 | allowed |
| 2.395 | V2 (I p 99%) | C4 (I p 48% and Te p 44%) | 0.0000, 0.7058, 0.0000 | 0.0000 | 0.4437 | 0.0000 | allowed |

At Γ:

| ΔE (eV) | From | To | r² along x, y, z (Å²) | f along x | f along y | f along z | Kind |
| --- | --- | --- | --- | --- | --- | --- | --- |
| 2.212 | V1 (I p 94%) | C1 (I p 50% and Te p 43%) | 0.0000, 0.0000, 0.0000 | 0.0000 | 0.0000 | 0.0000 | forbidden |
| 2.215 | V1 (I p 94%) | C2 (Te p 47% and I p 46%) | 1.2841, 0.0000, 0.0148 | 0.7466 | 0.0000 | 0.0086 | allowed |
| 2.235 | V2 (I p 99%) | C1 (I p 50% and Te p 43%) | 0.1150, 0.0000, 0.0472 | 0.0675 | 0.0000 | 0.0277 | allowed |
| 2.237 | V1 (I p 94%) | C3 (I p 48% and Te p 44%) | 0.0011, 0.0000, 0.0000 | 0.0006 | 0.0000 | 0.0000 | forbidden |
| 2.238 | V2 (I p 99%) | C2 (Te p 47% and I p 46%) | 0.0000, 0.0004, 0.0000 | 0.0000 | 0.0002 | 0.0000 | forbidden |
| 2.260 | V2 (I p 99%) | C3 (I p 48% and Te p 44%) | 0.0000, 0.3977, 0.0000 | 0.0000 | 0.2360 | 0.0000 | allowed |
| 2.301 | V3 (I p 98%) | C1 (I p 50% and Te p 43%) | 0.0000, 0.0000, 0.0000 | 0.0000 | 0.0000 | 0.0000 | forbidden |
| 2.304 | V3 (I p 98%) | C2 (Te p 47% and I p 46%) | 0.0000, 0.2008, 0.0000 | 0.0000 | 0.1215 | 0.0000 | allowed |
| 2.319 | V4 (I p 98%) | C1 (I p 50% and Te p 43%) | 0.0000, 0.0000, 0.0000 | 0.0000 | 0.0000 | 0.0000 | forbidden |
| 2.322 | V4 (I p 98%) | C2 (Te p 47% and I p 46%) | 0.0000, 0.0111, 0.0000 | 0.0000 | 0.0067 | 0.0000 | weak |
| 2.327 | V3 (I p 98%) | C3 (I p 48% and Te p 44%) | 0.0000, 0.0000, 0.0000 | 0.0000 | 0.0000 | 0.0000 | forbidden |
| 2.344 | V4 (I p 98%) | C3 (I p 48% and Te p 44%) | 0.0000, 0.0001, 0.0000 | 0.0000 | 0.0001 | 0.0000 | forbidden |

The lowest transition, at (0.25, 0, 0.5), goes from I p 98% to I p 48% and Te p 43%. It is weak, with f = 0.006 along x. The lowest allowed one at the points listed lies 0.067 eV higher, at (0, 0, -0.5).

#### The spectrum

These are rows of VASP's imaginary part, every 0.1 eV and then every 0.5, on the 4×3×2 mesh, from just under the gap, before any shift.

```
  frequency dependent IMAGINARY DIELECTRIC FUNCTION (independent particle, no local field effects) density-density
     E(ev)      X         Y         Z        XY        YZ        ZX
    1.900000    0.000000    0.000000    0.000000    0.000000    0.000000    0.000000
    2.000000    0.000000    0.000000    0.000000    0.000000    0.000000    0.000000
    2.100000    0.000000    0.000000    0.000000    0.000000    0.000000    0.000000
    2.200000    3.583864    2.954639    0.130189   -0.000000   -0.000000    0.443798
    2.300000   11.443066    7.141726    1.219002   -0.000000   -0.000000    2.947693
    2.400000   10.582037    3.119743    1.955867   -0.000000   -0.000000    1.634535
    2.500000    8.983749    8.481852    3.883173    0.000000   -0.000000    1.332677
    2.600000    7.388902    7.534244    5.038655    0.000000   -0.000000    1.422763
    2.700000    7.850926    6.062280   10.292081    0.000000    0.000000    2.031328
    2.800000    6.190565    5.368410    7.926577    0.000000    0.000000    1.274186
    2.900000    9.518701    4.874298    9.604495   -0.000000    0.000000    2.003991
    3.000000    6.481702    4.699861    6.954585   -0.000000    0.000000   -0.694280
    3.100000    6.398175    5.183646    7.458692   -0.000000    0.000000   -0.178446
    3.200000    6.609824    5.143524    7.715948   -0.000000    0.000000   -0.424623
    3.300000    8.400148    5.371047    7.648128   -0.000000    0.000000    1.588718
    3.400000    4.892881    6.140361    7.576779    0.000000    0.000000   -0.152287
    3.500000    3.552348    3.248644    4.834617   -0.000000    0.000000   -0.848472
    3.600000    3.018250    4.120758    5.515134    0.000000    0.000000   -0.734870
    3.700000    2.422638    4.131637    4.510277    0.000000    0.000000   -0.729006
    3.800000    2.071967    3.521952    2.571440    0.000000    0.000000   -1.187308
    3.900000    1.684205    2.606244    3.119510   -0.000000    0.000000   -1.134348
    4.000000    1.031480    2.914497    1.691911    0.000000   -0.000000   -0.197468
    4.100000    1.180044    2.056511    2.163504    0.000000    0.000000   -0.583356
    4.200000    0.924755    0.978552    2.070978   -0.000000    0.000000   -0.304593
    4.300000    1.059062    1.312759    2.035191   -0.000000    0.000000   -0.613544
    4.400000    0.738676    1.408684    1.410781    0.000000    0.000000   -0.247592
    4.500000    0.807409    1.092158    1.283665    0.000000    0.000000   -0.070422
    4.600000    0.727700    0.934421    0.678720   -0.000000    0.000000   -0.263677
    4.700000    0.924853    0.762535    0.752217   -0.000000    0.000000   -0.207839
    4.800000    0.884970    0.628695    0.526385   -0.000000   -0.000000   -0.037425
    4.900000    0.637673    0.661342    0.676472   -0.000000    0.000000   -0.168899
    5.000000    1.674933    1.773386    0.982169   -0.000000   -0.000000   -0.197031
    5.100000    1.251692    1.540529    0.824882    0.000000   -0.000000   -0.054147
    5.200000    1.013552    0.788603    1.702405   -0.000000    0.000000   -0.272234
    5.300000    1.297857    0.768578    1.319768   -0.000000    0.000000   -0.086032
    5.400000    1.157480    1.662630    1.505181    0.000000   -0.000000    0.098938
    5.500000    4.212586    3.679821    1.527784   -0.000000   -0.000000   -0.012224
    5.600000    3.647517    5.502329    2.033610    0.000000   -0.000000   -0.142900
    5.700000    2.936655    3.217923    1.668142    0.000000   -0.000000    0.011595
    5.800000    3.914773    4.125982    2.290189    0.000000   -0.000000    0.399980
    5.900000    6.093576    5.153125    2.153668   -0.000000   -0.000000    0.154942
    6.000000    6.932355    5.732388    2.109546   -0.000000   -0.000000   -0.199950
    6.100000    5.022114    4.791868    2.746209   -0.000000   -0.000000   -0.589749
    6.200000    4.262159    4.065848    3.703477   -0.000000   -0.000000   -0.336066
    6.300000    4.340677    4.254929    4.418742   -0.000000    0.000000   -0.556798
    6.400000    5.505208    4.852320    4.553821   -0.000000    0.000000   -0.448778
    6.500000    7.177791    6.965171    5.126811   -0.000000   -0.000000   -0.775370
    6.600000    6.762119    8.071763    6.426584    0.000000   -0.000000   -0.395557
    6.700000    6.740087    7.117312    6.295613    0.000000   -0.000000   -0.287302
    6.800000    7.043491    7.875833    7.328063    0.000000   -0.000000    0.048824
    6.900000    6.113004    7.384567    6.796327    0.000000   -0.000000   -0.073184
    7.000000    6.656104    6.396169    8.316784   -0.000000    0.000000   -0.483242
    7.100000    6.623026    7.166563    8.990410    0.000000    0.000000    0.401642
    7.200000    7.491098    8.667573    9.524891    0.000000    0.000000    0.039690
    7.300000    8.553722    7.883774   11.062510    0.000000    0.000000    0.798611
    7.400000    9.018691    8.571798   10.324328   -0.000000    0.000000    0.160558
    7.500000    8.836584    8.645344    9.912289    0.000000    0.000000    0.928049
    7.600000    8.342071    8.756244    9.001265    0.000000   -0.000000    0.444684
    7.700000    7.807661    7.665521    9.327209   -0.000000    0.000000   -0.283604
    7.800000    7.523889    7.170851    8.697541   -0.000000    0.000000    0.047412
    7.900000    7.190102    7.384261    7.814031    0.000000    0.000000   -0.157595
    8.000000    6.522952    5.896904    7.031045   -0.000000    0.000000   -0.552281
    8.100000    6.337923    6.567033    7.033909    0.000000    0.000000    0.084291
    8.200000    5.947566    6.311568    7.293289    0.000000    0.000000   -0.281076
    8.300000    5.932357    5.964072    7.327638   -0.000000    0.000000   -0.398030
    8.400000    5.883813    5.245004    7.259149   -0.000000    0.000000   -0.048513
    8.500000    5.481858    6.130969    6.791223    0.000000    0.000000   -0.099285
    8.600000    5.077430    6.229073    5.897930    0.000000   -0.000000    0.000818
    8.700000    5.169018    5.319529    5.359265    0.000000   -0.000000    0.245244
    8.800000    4.987561    5.671729    5.296335    0.000000   -0.000000    0.198765
    8.900000    4.549894    4.757652    4.765482    0.000000   -0.000000    0.234835
    9.000000    3.845681    4.453048    4.134731    0.000000   -0.000000    0.158601
    9.100000    3.801519    4.131025    4.418229    0.000000    0.000000   -0.150965
    9.200000    3.525295    3.627655    4.114137   -0.000000    0.000000   -0.146886
    9.300000    3.918688    3.985260    3.688823    0.000000   -0.000000   -0.031136
    9.400000    3.409566    3.764485    3.156796    0.000000   -0.000000   -0.005457
    9.500000    3.454717    3.527555    2.995157    0.000000   -0.000000    0.134610
    9.600000    3.150475    3.519822    2.920368    0.000000   -0.000000   -0.129933
    9.700000    3.038590    3.345094    3.115035    0.000000   -0.000000   -0.167335
    9.800000    3.177944    3.148822    3.097452   -0.000000    0.000000   -0.138080
    9.900000    2.920314    3.257799    2.804638    0.000000   -0.000000   -0.059971
   10.000000    2.903498    2.967091    2.719738    0.000000   -0.000000   -0.029324
   10.100000    2.757182    2.812914    2.702865   -0.000000    0.000000   -0.118670
   10.200000    2.582624    2.975606    2.569079    0.000000   -0.000000   -0.001350
   10.300000    2.670616    2.768852    2.626836    0.000000   -0.000000   -0.073352
   10.400000    2.893969    2.663412    2.722918   -0.000000    0.000000   -0.216810
   10.500000    2.695798    2.363451    2.659987   -0.000000    0.000000   -0.114862
   10.600000    2.771165    2.614442    2.336457   -0.000000   -0.000000   -0.116244
   10.700000    2.538410    2.446540    2.360031   -0.000000   -0.000000    0.011309
   10.800000    2.537929    2.258487    2.470425   -0.000000    0.000000    0.102699
   10.900000    2.520149    2.283647    2.227610   -0.000000   -0.000000    0.078652
   11.000000    2.325969    2.202911    2.009672   -0.000000   -0.000000   -0.011699
   11.100000    2.298339    2.169579    2.041251   -0.000000   -0.000000    0.028521
   11.200000    2.172926    2.079310    1.957487   -0.000000   -0.000000   -0.001860
   11.300000    1.989762    1.958803    1.699913   -0.000000   -0.000000    0.010470
   11.400000    1.853346    1.834420    1.808411    0.000000   -0.000000    0.076566
   11.500000    1.774005    1.892037    1.934932    0.000000   -0.000000    0.084548
   11.600000    1.705885    1.778302    1.660819    0.000000   -0.000000    0.017546
   11.700000    1.564057    1.723033    1.555779    0.000000   -0.000000   -0.001970
   11.800000    1.641533    1.545564    1.361077   -0.000000   -0.000000    0.039101
   11.900000    1.526548    1.463991    1.379060   -0.000000   -0.000000   -0.021270
   12.000000    1.382913    1.394984    1.279227    0.000000   -0.000000   -0.007100
   12.100000    1.381945    1.427103    1.292714    0.000000   -0.000000    0.034467
   12.500000    1.129920    1.252705    1.103147    0.000000   -0.000000   -0.015780
   13.000000    0.981169    0.990246    1.171880   -0.000000    0.000000   -0.031164
   13.500000    0.824876    0.815782    0.915698   -0.000000    0.000000    0.000980
   14.000000    0.793161    0.775521    0.890044   -0.000000    0.000000   -0.074149
   14.500000    0.649277    0.657932    0.584302    0.000000   -0.000000    0.021324
   15.000000    0.546620    0.577560    0.522275    0.000000   -0.000000    0.004081
   15.500000    0.527348    0.498382    0.505364   -0.000000    0.000000   -0.010840
   16.000000    0.521719    0.519788    0.497905   -0.000000    0.000000   -0.059429
   16.500000    0.407716    0.431705    0.471833    0.000000    0.000000   -0.001230
   17.000000    0.383177    0.400596    0.448279    0.000000    0.000000    0.013177
   17.500000    0.346714    0.332777    0.384626   -0.000000    0.000000   -0.036680
   18.000000    0.359023    0.355205    0.350086   -0.000000    0.000000   -0.029797
   18.500000    0.311341    0.323444    0.305403    0.000000   -0.000000    0.006188
   19.000000    0.262645    0.252854    0.274828   -0.000000    0.000000    0.001425
   19.500000    0.249532    0.235350    0.234699   -0.000000   -0.000000    0.004359
   20.000000    0.223269    0.225899    0.223770    0.000000   -0.000000    0.004840
   20.500000    0.181840    0.197064    0.187039    0.000000   -0.000000   -0.001645
   21.000000    0.176168    0.172025    0.161692   -0.000000   -0.000000   -0.003609
   21.500000    0.163062    0.157887    0.151558   -0.000000   -0.000000    0.000448
   22.000000    0.131669    0.140938    0.135799    0.000000   -0.000000    0.003454
   22.500000    0.118544    0.118432    0.121967    0.000000    0.000000    0.002491
   23.000000    0.111678    0.110996    0.099552   -0.000000   -0.000000   -0.001230
   23.500000    0.092661    0.095919    0.093460   -0.000000    0.000000   -0.003706
   24.000000    0.086151    0.083520    0.082211   -0.000000   -0.000000    0.002269
   24.500000    0.072788    0.076844    0.081959    0.000000    0.000000    0.000054
```

Every transition under 30 eV was moved up by the 0.468 eV that brings the gap to HSE06's, with its dipole kept, and ε₁ was found again. That takes the mean static permittivity from 6.10 to 5.62, with principal values from 5.41 to 5.94.

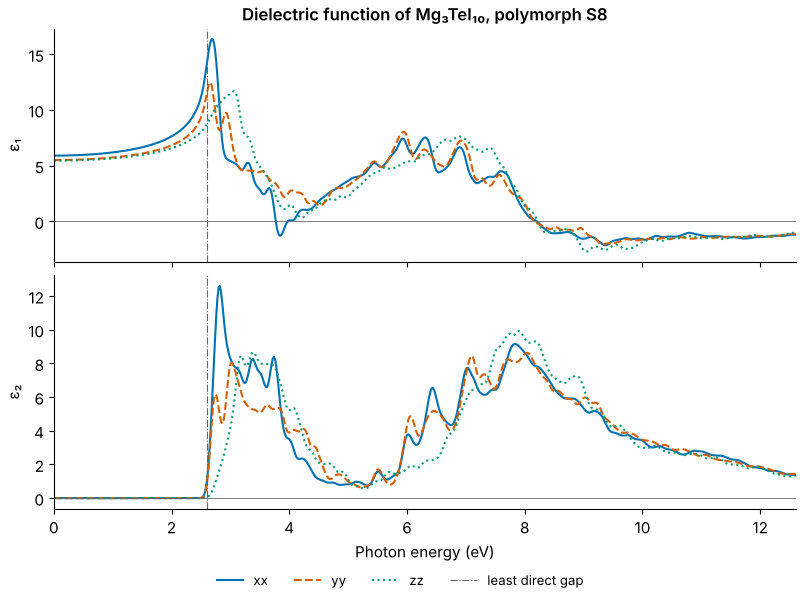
The real (top) and imaginary (bottom) diagonal parts of the dielectric tensor from independent transitions in r²SCAN+rVV10, moved up by 0.47 eV to HSE06's gap, smoothed by 0.05 eV.

The table gives the tensor that results, in the axes above, each value as a mean over 0.02 eV. The complex index is n + ik = √ε, the absorption coefficient is α = 4πk/λ, and the reflectance face on is |(√ε − 1)/(√ε + 1)|². In the table n, k and α are those of the mean of the tensor's diagonal, and R is the mean over its three principal polarisations.

| Energy (eV) | ε₁ xx | ε₁ yy | ε₁ zz | ε₁ xz | ε₂ xx | ε₂ yy | ε₂ zz | ε₂ xz | n | k | α (1/µm) | R (%) |
| --- | --- | --- | --- | --- | --- | --- | --- | --- | --- | --- | --- | --- |
| 0.0 | 5.90 | 5.51 | 5.45 | 0.13 | 0.00 | 0.00 | 0.00 | 0.00 | 2.370 | 0.000 | 0.00 | 16.5 |
| 0.5 | 5.97 | 5.56 | 5.49 | 0.14 | 0.00 | 0.00 | 0.00 | 0.00 | 2.382 | 0.000 | 0.00 | 16.7 |
| 1.0 | 6.19 | 5.73 | 5.65 | 0.16 | 0.00 | 0.00 | 0.00 | 0.00 | 2.420 | 0.000 | 0.00 | 17.2 |
| 1.5 | 6.65 | 6.09 | 5.97 | 0.20 | 0.00 | 0.00 | 0.00 | 0.00 | 2.497 | 0.000 | 0.00 | 18.3 |
| 1.7 | 6.94 | 6.32 | 6.16 | 0.23 | 0.00 | 0.00 | 0.00 | 0.00 | 2.544 | 0.000 | 0.00 | 19.0 |
| 1.8 | 7.13 | 6.46 | 6.27 | 0.25 | 0.00 | 0.00 | 0.00 | 0.00 | 2.573 | 0.000 | 0.00 | 19.4 |
| 1.9 | 7.35 | 6.62 | 6.41 | 0.28 | 0.00 | 0.00 | 0.00 | 0.00 | 2.607 | 0.000 | 0.00 | 19.8 |
| 2.0 | 7.62 | 6.82 | 6.56 | 0.31 | 0.00 | 0.00 | 0.00 | 0.00 | 2.646 | 0.000 | 0.00 | 20.3 |
| 2.1 | 7.95 | 7.06 | 6.75 | 0.35 | 0.00 | 0.00 | 0.00 | 0.00 | 2.693 | 0.000 | 0.00 | 21.0 |
| 2.2 | 8.37 | 7.37 | 6.96 | 0.41 | 0.00 | 0.00 | 0.00 | 0.00 | 2.751 | 0.000 | 0.00 | 21.7 |
| 2.3 | 8.93 | 7.76 | 7.23 | 0.48 | 0.00 | 0.00 | 0.00 | 0.00 | 2.823 | 0.000 | 0.00 | 22.7 |
| 2.4 | 9.71 | 8.31 | 7.56 | 0.59 | 0.00 | 0.00 | 0.00 | 0.00 | 2.920 | 0.000 | 0.00 | 23.9 |
| 2.5 | 10.97 | 9.19 | 8.00 | 0.78 | 0.00 | 0.00 | 0.00 | 0.00 | 3.064 | 0.000 | 0.00 | 25.6 |
| 2.6 | 13.90 | 11.26 | 8.66 | 1.22 | 0.00 | 0.00 | 0.00 | 0.00 | 3.357 | 0.000 | 0.00 | 28.9 |
| 2.7 | 17.14 | 12.95 | 9.80 | 1.99 | 7.18 | 7.45 | 0.41 | 1.02 | 3.708 | 0.676 | 18.49 | 34.0 |
| 2.8 | 11.29 | 6.80 | 10.64 | 0.08 | 16.39 | 5.98 | 1.44 | 3.24 | 3.318 | 1.196 | 33.94 | 34.1 |
| 2.9 | 5.40 | 10.04 | 11.21 | -0.65 | 9.77 | 3.94 | 2.45 | 1.68 | 3.104 | 0.867 | 25.50 | 31.8 |
| 3.0 | 5.70 | 7.58 | 11.40 | 0.22 | 7.95 | 9.91 | 4.12 | 0.82 | 3.102 | 1.181 | 35.90 | 33.1 |
| 3.1 | 5.62 | 5.42 | 12.40 | -0.04 | 7.26 | 7.56 | 6.76 | 1.51 | 3.036 | 1.185 | 37.23 | 32.1 |
| 3.2 | 4.22 | 4.65 | 7.21 | -1.22 | 6.93 | 6.10 | 8.72 | 1.51 | 2.681 | 1.352 | 43.86 | 30.3 |
| 3.3 | 5.98 | 4.68 | 7.64 | -1.25 | 7.06 | 5.70 | 7.42 | 0.74 | 2.755 | 1.221 | 40.83 | 29.5 |
| 3.4 | 2.80 | 4.82 | 5.58 | -2.07 | 8.75 | 5.16 | 8.90 | 1.38 | 2.567 | 1.481 | 51.02 | 31.7 |
| 3.5 | 3.24 | 4.44 | 4.78 | -1.05 | 8.33 | 5.03 | 8.65 | -0.55 | 2.509 | 1.463 | 51.90 | 30.5 |
| 3.6 | 1.94 | 4.62 | 4.12 | -0.42 | 6.13 | 5.54 | 8.35 | -0.15 | 2.358 | 1.414 | 51.61 | 29.2 |
| 3.7 | 3.85 | 3.86 | 3.32 | 0.39 | 8.39 | 4.70 | 7.93 | 0.89 | 2.407 | 1.456 | 54.59 | 29.5 |
| 3.8 | -1.83 | 3.25 | 1.57 | -2.30 | 7.39 | 4.92 | 7.36 | 0.50 | 1.953 | 1.679 | 64.67 | 34.0 |
| 3.9 | -0.94 | 1.70 | 0.88 | -1.60 | 3.59 | 4.82 | 6.07 | -0.57 | 1.644 | 1.468 | 58.02 | 31.4 |
| 4.0 | 0.44 | 3.22 | 1.76 | -1.00 | 3.50 | 3.47 | 4.64 | -0.91 | 1.743 | 1.110 | 45.00 | 22.6 |
| 4.1 | -0.03 | 2.53 | 0.79 | -0.57 | 2.14 | 4.04 | 5.71 | -0.36 | 1.615 | 1.227 | 51.00 | 24.2 |
| 4.2 | 1.16 | 2.69 | 0.23 | -1.20 | 2.45 | 3.78 | 4.27 | -1.02 | 1.600 | 1.095 | 46.59 | 21.7 |
| 4.3 | 1.04 | 0.91 | 0.87 | -0.10 | 2.27 | 4.67 | 2.99 | -1.34 | 1.481 | 1.117 | 48.70 | 18.7 |
| 4.4 | 1.11 | 2.33 | 0.79 | 0.60 | 1.60 | 2.94 | 3.21 | -0.82 | 1.475 | 0.876 | 39.06 | 15.0 |
| 4.5 | 1.84 | 1.19 | 1.68 | -0.11 | 1.11 | 2.44 | 2.09 | -0.32 | 1.417 | 0.663 | 30.25 | 10.1 |
| 4.6 | 2.15 | 1.58 | 1.75 | 0.14 | 0.97 | 1.57 | 1.82 | -0.33 | 1.442 | 0.504 | 23.52 | 7.7 |
| 4.7 | 2.72 | 2.63 | 2.03 | -0.12 | 0.93 | 0.97 | 2.24 | -0.41 | 1.624 | 0.426 | 20.28 | 8.7 |
| 4.8 | 2.79 | 3.04 | 1.85 | 0.22 | 0.85 | 1.42 | 1.35 | -0.39 | 1.642 | 0.367 | 17.85 | 8.1 |
| 4.9 | 3.38 | 3.05 | 2.66 | 0.35 | 0.83 | 1.36 | 1.68 | -0.06 | 1.778 | 0.362 | 17.99 | 9.7 |
| 5.0 | 3.64 | 3.14 | 2.13 | -0.15 | 0.81 | 0.85 | 0.97 | -0.31 | 1.742 | 0.252 | 12.76 | 8.1 |
| 5.1 | 4.11 | 3.58 | 2.87 | 0.00 | 1.00 | 0.82 | 0.68 | -0.37 | 1.889 | 0.221 | 11.42 | 10.0 |
| 5.2 | 4.07 | 3.96 | 3.17 | 0.16 | 0.91 | 0.58 | 0.66 | -0.12 | 1.942 | 0.185 | 9.73 | 10.6 |
| 5.3 | 4.35 | 4.61 | 3.76 | 0.01 | 0.63 | 0.79 | 0.51 | -0.06 | 2.065 | 0.156 | 8.37 | 12.3 |
| 5.4 | 5.17 | 5.35 | 4.29 | -0.04 | 0.74 | 0.67 | 0.80 | -0.25 | 2.228 | 0.165 | 9.05 | 14.7 |
| 5.5 | 5.09 | 5.17 | 4.44 | 0.11 | 1.93 | 2.02 | 1.07 | -0.14 | 2.245 | 0.372 | 20.75 | 15.8 |
| 5.6 | 4.93 | 4.73 | 5.02 | -0.04 | 1.12 | 1.15 | 1.05 | -0.13 | 2.226 | 0.249 | 14.11 | 15.0 |
| 5.7 | 5.71 | 5.65 | 4.60 | 0.17 | 1.10 | 0.75 | 1.70 | -0.23 | 2.320 | 0.254 | 14.70 | 16.4 |
| 5.8 | 6.34 | 6.89 | 4.93 | 0.27 | 1.50 | 0.91 | 1.38 | 0.07 | 2.474 | 0.256 | 15.03 | 18.4 |
| 5.9 | 7.77 | 7.88 | 5.08 | 0.01 | 1.65 | 2.20 | 1.44 | 0.09 | 2.650 | 0.333 | 19.90 | 20.9 |
| 6.0 | 6.61 | 8.05 | 5.51 | -0.13 | 4.13 | 4.64 | 1.74 | -0.05 | 2.674 | 0.655 | 39.83 | 23.0 |
| 6.1 | 5.87 | 5.46 | 5.26 | 0.11 | 3.20 | 4.71 | 1.98 | -0.07 | 2.446 | 0.674 | 41.70 | 20.8 |
| 6.2 | 6.86 | 6.13 | 5.71 | 0.18 | 2.98 | 3.18 | 1.60 | 0.07 | 2.548 | 0.508 | 31.91 | 20.7 |
| 6.3 | 7.71 | 6.60 | 5.90 | -0.15 | 4.18 | 4.32 | 2.28 | 0.43 | 2.681 | 0.670 | 42.80 | 23.3 |
| 6.4 | 6.89 | 5.90 | 6.10 | -0.45 | 6.72 | 4.97 | 2.31 | 0.06 | 2.659 | 0.878 | 56.94 | 24.9 |
| 6.5 | 3.89 | 5.15 | 6.62 | -0.38 | 5.80 | 5.21 | 2.28 | -0.24 | 2.456 | 0.902 | 59.42 | 24.1 |
| 6.6 | 4.52 | 5.09 | 7.38 | -0.12 | 4.99 | 4.88 | 2.40 | -0.18 | 2.515 | 0.814 | 54.43 | 23.6 |
| 6.7 | 4.94 | 5.14 | 7.01 | -0.02 | 4.53 | 3.74 | 3.74 | -0.26 | 2.516 | 0.795 | 54.01 | 22.7 |
| 6.8 | 5.79 | 6.14 | 7.02 | 0.09 | 4.28 | 4.03 | 3.87 | -0.19 | 2.630 | 0.772 | 53.23 | 23.7 |
| 6.9 | 6.69 | 7.37 | 7.77 | -0.22 | 6.02 | 5.39 | 5.19 | -0.48 | 2.865 | 0.965 | 67.50 | 27.8 |
| 7.0 | 5.99 | 6.90 | 7.72 | 0.24 | 8.53 | 7.29 | 5.66 | -0.71 | 2.898 | 1.235 | 87.64 | 30.9 |
| 7.1 | 4.26 | 5.16 | 6.66 | 0.46 | 7.10 | 9.53 | 6.40 | -0.30 | 2.714 | 1.415 | 101.81 | 31.4 |
| 7.2 | 3.07 | 3.39 | 6.34 | 0.73 | 5.96 | 6.79 | 6.41 | -0.10 | 2.444 | 1.306 | 95.32 | 28.5 |
| 7.3 | 3.53 | 3.63 | 5.81 | 0.38 | 5.84 | 7.68 | 6.65 | 0.02 | 2.482 | 1.354 | 100.19 | 29.1 |
| 7.4 | 4.05 | 2.87 | 6.73 | 0.14 | 6.35 | 7.08 | 7.54 | -0.05 | 2.539 | 1.377 | 103.25 | 30.0 |
| 7.5 | 3.57 | 3.79 | 6.05 | 1.02 | 6.56 | 6.22 | 9.17 | 0.33 | 2.554 | 1.432 | 108.89 | 30.3 |
| 7.6 | 4.63 | 4.11 | 4.91 | 0.12 | 7.49 | 7.78 | 8.84 | 0.29 | 2.625 | 1.531 | 117.90 | 32.1 |
| 7.7 | 4.83 | 3.16 | 4.51 | 0.59 | 8.02 | 8.31 | 9.75 | 0.28 | 2.628 | 1.654 | 129.12 | 33.9 |
| 7.8 | 3.21 | 2.55 | 3.05 | 0.00 | 9.31 | 8.06 | 9.03 | 0.17 | 2.471 | 1.781 | 140.80 | 35.0 |
| 7.9 | 1.73 | 2.21 | 2.22 | 0.57 | 9.00 | 7.94 | 10.13 | 0.27 | 2.378 | 1.897 | 151.91 | 36.6 |
| 8.0 | 1.02 | 1.73 | 1.28 | -0.18 | 8.47 | 8.57 | 9.25 | 0.74 | 2.259 | 1.939 | 157.23 | 37.1 |
| 8.1 | 0.11 | 0.24 | 1.02 | -0.53 | 8.08 | 8.78 | 9.11 | 0.40 | 2.136 | 2.026 | 166.32 | 38.7 |
| 8.2 | 0.10 | -0.06 | 0.28 | -0.21 | 8.00 | 7.90 | 9.46 | -0.27 | 2.069 | 2.043 | 169.77 | 39.1 |
| 8.3 | -0.56 | -0.35 | -0.79 | -0.26 | 7.69 | 7.25 | 8.73 | 0.05 | 1.916 | 2.059 | 173.22 | 39.8 |
| 8.4 | -0.91 | -0.74 | -0.93 | -0.24 | 7.17 | 7.05 | 7.50 | 0.32 | 1.793 | 2.019 | 171.90 | 39.6 |
| 8.5 | -1.07 | -0.24 | -0.80 | -0.09 | 6.32 | 6.16 | 7.05 | -0.44 | 1.710 | 1.904 | 164.06 | 37.7 |
| 8.6 | -1.12 | -0.84 | -0.97 | -0.15 | 6.07 | 6.42 | 7.00 | -0.08 | 1.672 | 1.943 | 169.32 | 38.7 |
| 8.7 | -0.89 | -0.95 | -0.72 | -0.12 | 5.79 | 5.86 | 6.64 | -0.18 | 1.628 | 1.871 | 165.00 | 37.5 |
| 8.8 | -1.11 | -0.79 | -1.19 | 0.26 | 5.88 | 6.08 | 7.29 | -0.19 | 1.654 | 1.940 | 173.03 | 38.7 |
| 8.9 | -1.45 | -0.56 | -1.73 | 0.15 | 5.85 | 5.20 | 7.58 | -0.14 | 1.595 | 1.947 | 175.59 | 39.1 |
| 9.0 | -1.62 | -0.78 | -2.65 | 0.17 | 5.31 | 6.04 | 6.68 | -0.22 | 1.510 | 1.991 | 181.57 | 41.1 |
| 9.1 | -1.29 | -1.49 | -2.62 | 0.34 | 4.89 | 5.78 | 5.11 | 0.20 | 1.370 | 1.918 | 176.91 | 41.2 |
| 9.2 | -1.61 | -1.27 | -2.28 | 0.03 | 5.27 | 5.84 | 5.24 | 0.25 | 1.413 | 1.928 | 179.77 | 40.9 |
| 9.3 | -1.94 | -2.37 | -2.51 | -0.17 | 5.03 | 5.17 | 5.33 | -0.03 | 1.300 | 1.991 | 187.67 | 43.8 |
| 9.4 | -2.28 | -1.89 | -2.60 | -0.06 | 4.22 | 4.61 | 4.48 | 0.25 | 1.166 | 1.901 | 181.14 | 43.9 |
| 9.5 | -1.64 | -2.04 | -2.12 | -0.29 | 3.89 | 4.36 | 4.11 | 0.04 | 1.144 | 1.800 | 173.35 | 41.6 |
| 9.6 | -1.59 | -1.84 | -2.13 | -0.11 | 3.73 | 3.97 | 4.40 | -0.19 | 1.137 | 1.774 | 172.57 | 41.0 |
| 9.7 | -1.40 | -1.50 | -2.57 | 0.05 | 3.58 | 3.85 | 3.97 | -0.11 | 1.094 | 1.738 | 170.87 | 40.8 |
| 9.8 | -1.68 | -1.64 | -2.43 | 0.03 | 3.65 | 3.79 | 3.61 | -0.05 | 1.057 | 1.743 | 173.10 | 41.9 |
| 9.9 | -1.45 | -1.69 | -2.15 | 0.05 | 3.48 | 3.68 | 3.08 | 0.08 | 1.020 | 1.675 | 168.05 | 41.0 |
| 10.0 | -1.57 | -1.63 | -1.82 | -0.22 | 3.48 | 3.33 | 2.97 | 0.03 | 0.999 | 1.633 | 165.53 | 40.1 |
| 10.1 | -1.62 | -1.59 | -1.63 | -0.09 | 3.04 | 3.38 | 2.93 | -0.13 | 0.973 | 1.600 | 163.76 | 39.8 |
| 10.2 | -1.32 | -1.58 | -1.56 | -0.01 | 2.92 | 3.40 | 3.20 | -0.14 | 1.004 | 1.580 | 163.35 | 38.3 |
| 10.3 | -1.37 | -1.54 | -1.79 | 0.06 | 3.16 | 3.01 | 2.96 | -0.08 | 0.963 | 1.580 | 164.91 | 39.4 |
| 10.4 | -1.39 | -1.61 | -1.70 | 0.03 | 2.85 | 3.26 | 2.70 | -0.08 | 0.939 | 1.565 | 164.95 | 39.6 |
| 10.5 | -1.36 | -1.62 | -1.48 | 0.02 | 2.89 | 2.88 | 2.72 | -0.03 | 0.925 | 1.531 | 162.91 | 38.9 |
| 10.6 | -1.39 | -1.37 | -1.52 | 0.10 | 2.68 | 2.90 | 2.73 | -0.11 | 0.919 | 1.506 | 161.82 | 38.2 |
| 10.7 | -1.16 | -1.45 | -1.41 | 0.03 | 2.55 | 2.95 | 2.49 | 0.06 | 0.906 | 1.471 | 159.49 | 37.5 |
| 10.8 | -0.99 | -1.53 | -1.32 | -0.06 | 2.69 | 2.75 | 2.61 | -0.08 | 0.921 | 1.458 | 159.60 | 36.7 |
| 10.9 | -1.18 | -1.54 | -1.42 | 0.11 | 2.84 | 2.58 | 2.57 | -0.12 | 0.900 | 1.481 | 163.58 | 38.0 |
| 11.0 | -1.18 | -1.24 | -1.56 | 0.07 | 2.79 | 2.50 | 2.60 | -0.15 | 0.899 | 1.461 | 162.88 | 37.4 |
| 11.1 | -1.38 | -1.49 | -1.40 | 0.20 | 2.62 | 2.55 | 2.28 | -0.07 | 0.848 | 1.463 | 164.64 | 38.9 |
| 11.2 | -1.31 | -1.53 | -1.35 | 0.20 | 2.55 | 2.35 | 2.38 | 0.11 | 0.838 | 1.449 | 164.48 | 38.9 |
| 11.3 | -1.32 | -1.39 | -1.54 | 0.06 | 2.52 | 2.26 | 2.42 | 0.08 | 0.828 | 1.449 | 165.99 | 39.2 |
| 11.4 | -1.44 | -1.40 | -1.62 | -0.01 | 2.47 | 2.20 | 2.04 | 0.04 | 0.774 | 1.444 | 166.89 | 41.0 |
| 11.5 | -1.44 | -1.38 | -1.42 | 0.04 | 2.27 | 2.18 | 2.00 | 0.00 | 0.762 | 1.411 | 164.48 | 40.2 |
| 11.6 | -1.42 | -1.37 | -1.40 | 0.04 | 2.30 | 2.14 | 1.97 | 0.02 | 0.760 | 1.406 | 165.30 | 40.1 |
| 11.7 | -1.55 | -1.45 | -1.42 | 0.08 | 2.17 | 1.97 | 1.93 | 0.06 | 0.717 | 1.410 | 167.15 | 41.9 |
| 11.8 | -1.50 | -1.38 | -1.28 | 0.07 | 1.93 | 1.92 | 1.72 | 0.02 | 0.682 | 1.361 | 162.80 | 41.7 |
| 11.9 | -1.44 | -1.25 | -1.20 | 0.04 | 1.86 | 1.87 | 1.82 | 0.13 | 0.693 | 1.333 | 160.77 | 40.3 |
| 12.0 | -1.37 | -1.33 | -1.36 | -0.02 | 1.82 | 1.87 | 1.91 | 0.06 | 0.691 | 1.352 | 164.41 | 41.1 |
| 12.1 | -1.40 | -1.34 | -1.37 | -0.02 | 1.65 | 1.78 | 1.64 | -0.01 | 0.635 | 1.332 | 163.37 | 42.9 |
| 12.2 | -1.24 | -1.38 | -1.38 | 0.03 | 1.58 | 1.67 | 1.51 | 0.00 | 0.607 | 1.306 | 161.53 | 43.4 |
| 12.3 | -1.32 | -1.32 | -1.20 | -0.02 | 1.60 | 1.46 | 1.41 | 0.03 | 0.585 | 1.274 | 158.87 | 43.4 |
| 12.4 | -1.34 | -1.22 | -1.23 | 0.01 | 1.50 | 1.48 | 1.33 | -0.05 | 0.569 | 1.259 | 158.27 | 43.8 |
| 12.5 | -1.20 | -1.13 | -1.05 | 0.05 | 1.37 | 1.41 | 1.29 | -0.01 | 0.565 | 1.202 | 152.34 | 42.0 |
| 12.6 | -1.20 | -1.12 | -1.01 | 0.07 | 1.36 | 1.47 | 1.34 | 0.05 | 0.579 | 1.201 | 153.40 | 41.2 |
| 13.0 | -1.02 | -1.09 | -0.83 | 0.00 | 1.15 | 1.21 | 1.13 | -0.01 | 0.520 | 1.118 | 147.26 | 41.5 |
| 13.5 | -0.89 | -0.84 | -0.89 | 0.01 | 0.92 | 0.94 | 1.08 | -0.04 | 0.471 | 1.046 | 143.11 | 42.3 |
| 14.0 | -0.57 | -0.65 | -0.65 | -0.03 | 0.82 | 0.83 | 0.92 | -0.03 | 0.467 | 0.918 | 130.24 | 37.7 |
| 14.5 | -0.47 | -0.50 | -0.59 | 0.00 | 0.89 | 0.80 | 0.95 | -0.02 | 0.500 | 0.877 | 128.86 | 33.8 |
| 15.0 | -0.50 | -0.53 | -0.46 | 0.00 | 0.64 | 0.64 | 0.59 | 0.02 | 0.387 | 0.805 | 122.41 | 39.9 |
| 15.5 | -0.32 | -0.31 | -0.31 | 0.02 | 0.52 | 0.58 | 0.55 | 0.01 | 0.400 | 0.688 | 108.11 | 34.3 |
| 16.0 | -0.17 | -0.16 | -0.21 | 0.02 | 0.53 | 0.52 | 0.49 | 0.00 | 0.427 | 0.603 | 97.74 | 28.8 |
| 16.5 | -0.16 | -0.24 | -0.09 | -0.01 | 0.53 | 0.51 | 0.51 | -0.06 | 0.435 | 0.593 | 99.13 | 28.0 |
| 17.0 | -0.11 | -0.15 | -0.10 | 0.02 | 0.41 | 0.41 | 0.47 | 0.01 | 0.402 | 0.533 | 91.78 | 28.6 |
| 17.5 | -0.04 | -0.07 | -0.07 | -0.01 | 0.39 | 0.40 | 0.44 | 0.01 | 0.420 | 0.486 | 86.22 | 25.4 |
| 18.0 | 0.01 | 0.02 | -0.03 | 0.01 | 0.35 | 0.34 | 0.37 | -0.02 | 0.421 | 0.418 | 76.34 | 23.2 |
| 18.5 | 0.05 | 0.04 | 0.02 | 0.00 | 0.35 | 0.34 | 0.33 | -0.02 | 0.437 | 0.390 | 73.17 | 21.2 |
| 19.0 | 0.08 | 0.07 | 0.08 | 0.01 | 0.30 | 0.31 | 0.30 | 0.01 | 0.439 | 0.344 | 66.28 | 19.8 |
| 19.5 | 0.13 | 0.15 | 0.12 | 0.01 | 0.26 | 0.25 | 0.27 | 0.01 | 0.461 | 0.283 | 55.91 | 16.8 |
| 20.0 | 0.17 | 0.18 | 0.18 | 0.00 | 0.25 | 0.23 | 0.23 | 0.01 | 0.487 | 0.245 | 49.61 | 14.2 |
| 20.5 | 0.20 | 0.20 | 0.21 | -0.01 | 0.22 | 0.22 | 0.22 | 0.00 | 0.503 | 0.220 | 45.65 | 12.8 |
| 21.0 | 0.26 | 0.25 | 0.25 | 0.00 | 0.18 | 0.20 | 0.18 | 0.00 | 0.532 | 0.177 | 37.66 | 10.5 |
| 21.5 | 0.29 | 0.28 | 0.29 | 0.01 | 0.18 | 0.17 | 0.16 | 0.00 | 0.557 | 0.154 | 33.56 | 9.0 |
| 22.0 | 0.31 | 0.31 | 0.31 | 0.00 | 0.16 | 0.16 | 0.15 | 0.00 | 0.575 | 0.137 | 30.44 | 8.0 |
| 22.5 | 0.34 | 0.34 | 0.35 | 0.00 | 0.13 | 0.14 | 0.13 | 0.00 | 0.598 | 0.112 | 25.61 | 6.8 |
| 23.0 | 0.38 | 0.38 | 0.37 | 0.00 | 0.12 | 0.12 | 0.12 | 0.00 | 0.621 | 0.096 | 22.38 | 5.8 |
| 23.5 | 0.40 | 0.41 | 0.41 | 0.00 | 0.11 | 0.11 | 0.10 | 0.00 | 0.641 | 0.083 | 19.73 | 5.0 |
| 24.0 | 0.43 | 0.43 | 0.44 | 0.00 | 0.09 | 0.09 | 0.10 | 0.00 | 0.661 | 0.072 | 17.59 | 4.4 |
| 24.5 | 0.45 | 0.45 | 0.46 | 0.00 | 0.08 | 0.08 | 0.08 | 0.00 | 0.676 | 0.061 | 15.09 | 3.9 |
| 25.0 | 0.48 | 0.48 | 0.48 | 0.00 | 0.07 | 0.08 | 0.08 | 0.00 | 0.694 | 0.055 | 13.97 | 3.4 |

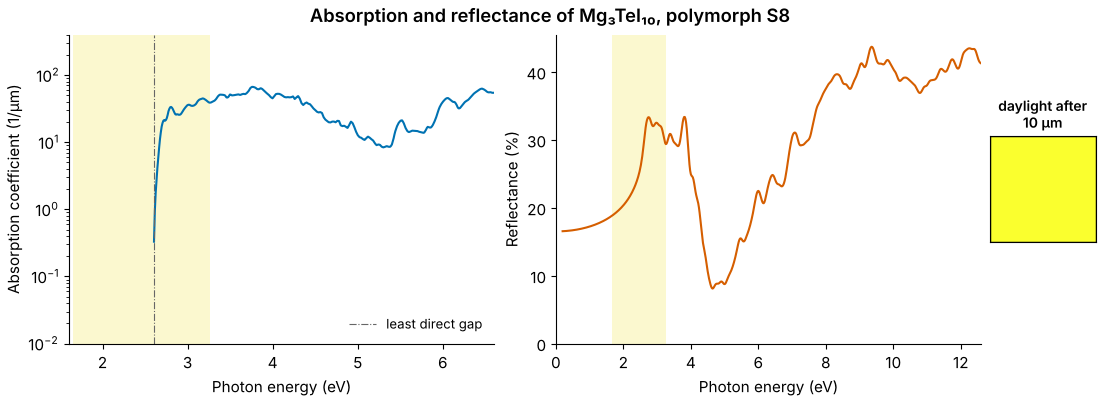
The absorption coefficient of the mean permittivity (left), and the reflectance face on as a mean over polarisations, smoothed by 0.05 eV (middle), moved up by 0.47 eV to HSE06's gap. Yellow marks the visible range. The square is the colour of daylight after 10 µm of the crystal, with no loss to reflection.

Daylight that has passed 10 µm of the crystal has the CIELAB coordinates L* 99, a* -27, b* 90, which is yellow. With no shift it has L* 59, a* 79, b* 101, which is orange. Daylight and the eye are the CIE's standards, D65 and the observer of 1931.

These are the most prominent peaks of the mean ε₂ between bands below 13 eV, after smoothing by 0.1 eV. The shares are those of the transitions within 0.25 eV of each, by the shells on which they start and end.

| Energy (eV) | ε₂ | Largest shares |
| --- | --- | --- |
| 3.16 | 7.16 | I p → I p 47% and I p → Te p 41% |
| 7.88 | 8.96 | I p → I d 39%, I p → I p 22% and I p → Mg p 12% |

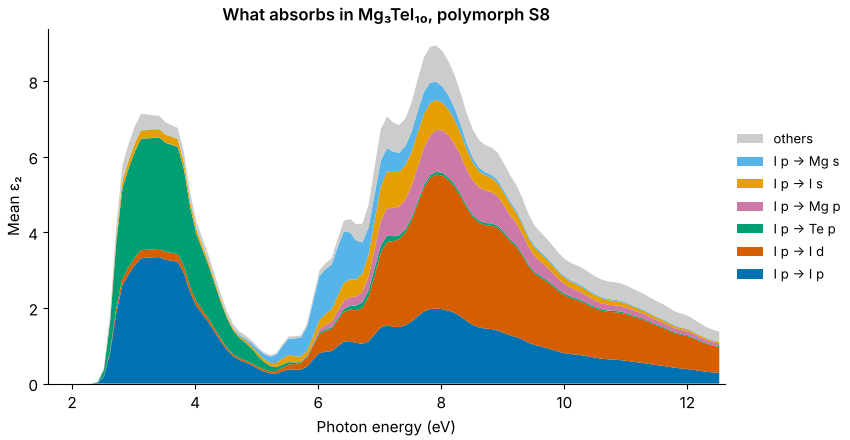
The mean ε₂, moved up by 0.47 eV to HSE06's gap, smoothed by 0.1 eV and split by the shells on which its transitions start and end. The shares are those at the coarser mesh's points, by the states' weights in the atoms' spheres.

#### Energy loss and films

A fast electron loses energy in proportion to −Im(1/ε), which peaks at a plasmon, where ε₁ passes through zero. A peak at which ε₁ stays far from zero comes from transitions between bands, and the main plasmon can lie above the range shown. Local fields, which are left out, move such peaks, and transitions above 30 eV count here only by their static part.

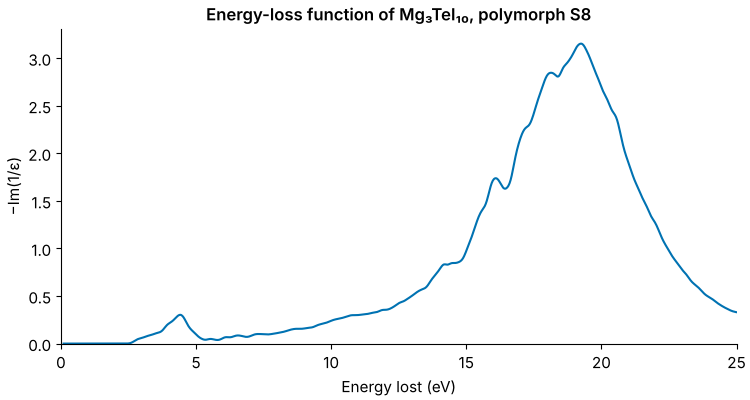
The loss function of the mean permittivity, as fast electrons would see it at small angles, moved up by 0.47 eV to HSE06's gap, smoothed by 0.1 eV.

| Peak (eV) | −Im(1/ε) | ε₁ there | ε₂ there |
| --- | --- | --- | --- |
| 19.24 | 3.15 | 0.10 | 0.28 |

A free-standing film of thickness d passes the share |(1 − r²) e^(iδ) / (1 − r² e^(2iδ))|² of the light, with r = (√ε − 1)/(√ε + 1) and δ = 2π √ε d/λ. The table gives it in %, for the mean permittivity.

| Wavelength (nm) | 50 nm | 200 nm | 1000 nm |
| --- | --- | --- | --- |
| 193 | 3.1 | 0.0 | 0.0 |
| 248 | 46.0 | 6.7 | 0.0 |
| 355 | 5.4 | 0.0 | 0.0 |
| 405 | 10.1 | 0.1 | 0.0 |
| 486 | 38.4 | 35.8 | 90.4 |
| 589 | 43.0 | 74.2 | 77.4 |
| 656 | 47.5 | 46.7 | 95.4 |
| 1064 | 69.0 | 93.7 | 51.2 |
| 1550 | 82.3 | 54.0 | 91.6 |
| 2500 | 92.3 | 54.5 | 92.4 |

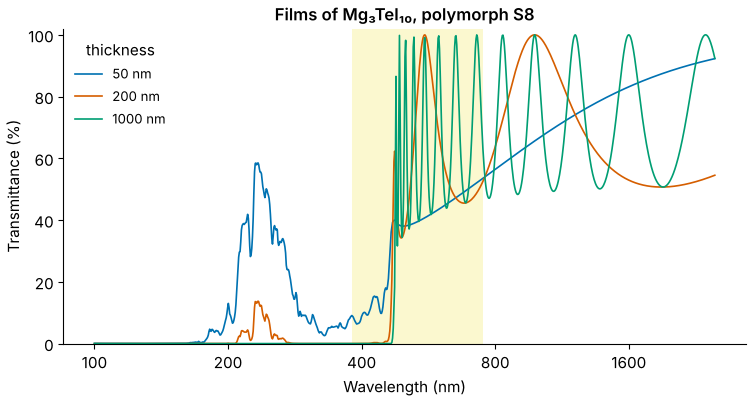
The transmittance of free-standing films of fine grains, with their interference fringes, moved up by 0.47 eV to HSE06's gap. Yellow marks the visible range.

#### Refractive index

Under the gap the principal indices are the roots of the tensor's eigenvalues, and the birefringence is the greatest less the least. The lattice's part, which lowers the index in the infrared, is left out.

| Wavelength (nm) | Least | Middle | Greatest | Mean | Birefringence |
| --- | --- | --- | --- | --- | --- |
| 589 | 2.581 | 2.660 | 2.840 | 2.694 | 0.259 |
| 656 | 2.514 | 2.570 | 2.721 | 2.602 | 0.208 |
| 1064 | 2.385 | 2.414 | 2.521 | 2.440 | 0.135 |
| 1550 | 2.352 | 2.376 | 2.474 | 2.401 | 0.121 |
| 2500 | 2.336 | 2.358 | 2.450 | 2.381 | 0.115 |
| 5000 | 2.328 | 2.349 | 2.440 | 2.372 | 0.112 |

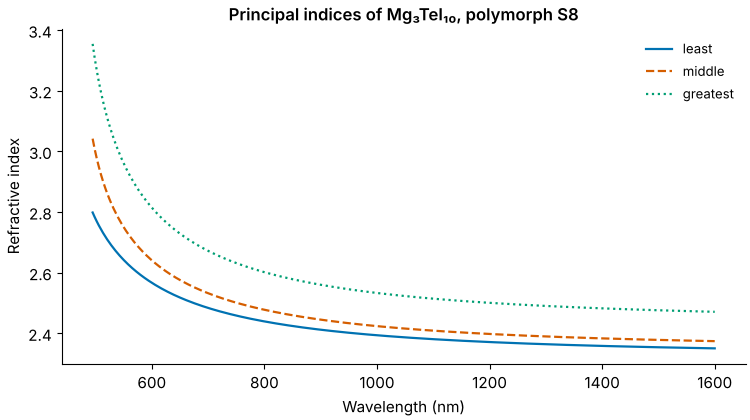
The three principal refractive indices where the crystal doesn't absorb by direct transitions, moved up by 0.47 eV to HSE06's gap. The lattice's part is left out.

Up to 1.95 eV the mean permittivity fits Sellmeier's form n² = 3.2724 + 2.3462 λ²/(λ² − 0.14212), with λ in µm, and misses by 1.0e-03 as a root mean square. From it come the group index, n − λ dn/dλ, and the dispersion of the group velocity, λ³/(2πc²) d²n/dλ². The lattice's part, which turns the dispersion negative in the infrared, is left out.

| Wavelength (nm) | Index | Group index | Dispersion (fs²/mm) |
| --- | --- | --- | --- |
| 656 | 2.603 | 3.267 | 3637 |
| 1064 | 2.440 | 2.598 | 1044 |
| 1550 | 2.401 | 2.467 | 578 |
| 2500 | 2.382 | 2.405 | 320 |

#### Excitons

The gap is indirect, so this is the exciton between the two band edges, and not the one that light makes directly. The band structure's run gave the edges' curvatures along x, y and z, as inverse masses in units of the free electron's: 0.504, 0.766, 0.136 for holes and 0.136, 0.556, 0.010 for electrons. Their means are 0.469 and 0.234, so the reduced mass is μ = 1/(0.469 + 0.234) = 1.423. With the electronic permittivity ε = 5.62, the hydrogen model binds an exciton by 13.606 eV × μ/ε² = 614 meV, at a radius of 0.529 Å × ε/μ = 2.1 Å. That radius is under 8 Å, the least at which the model is trusted here, so the number only says that the exciton is tightly bound.

#### As a solar absorber

A film of thickness d with a mirror behind it absorbs the share 1 − exp(−2αd) of each energy in the standard spectrum AM1.5G (ASTM G173, 1000 W/m²), which gives its short-circuit current J. Its dark current is taken as the emission of a perfect absorber with its gap of 2.5662 eV, without spin–orbit coupling, at 300 K: J₀ = 2πq (kT)³ (x² + 2x + 2) exp(−x)/(h³c²) = 2.13e-37 mA/cm², with q the electron's charge and x the gap over kT. So a weak edge lowers the current, and isn't allowed to raise the open-circuit voltage, V = kT ln(J/J₀ + 1)/q. The efficiency is the greatest power on the diode's curve, J × V × the fill factor, over the sunlight's. All the sunlight above the gap would give 5.4 mA/cm² and 11.3%, which is Shockley and Queisser's limit. Defects, reflection and transport are left out.

| Thickness (nm) | J (mA/cm²) | Share of the light above the gap (%) | V (V) | Fill factor | Efficiency (%) |
| --- | --- | --- | --- | --- | --- |
| 50 | 4.23 | 78 | 2.220 | 0.937 | 8.8 |
| 100 | 4.57 | 84 | 2.222 | 0.937 | 9.5 |
| 200 | 4.73 | 87 | 2.223 | 0.937 | 9.9 |
| 500 | 4.87 | 90 | 2.224 | 0.937 | 10.2 |
| 1000 | 4.93 | 91 | 2.224 | 0.937 | 10.3 |
| 2000 | 4.96 | 91 | 2.224 | 0.937 | 10.3 |
| 5000 | 4.97 | 92 | 2.224 | 0.937 | 10.4 |

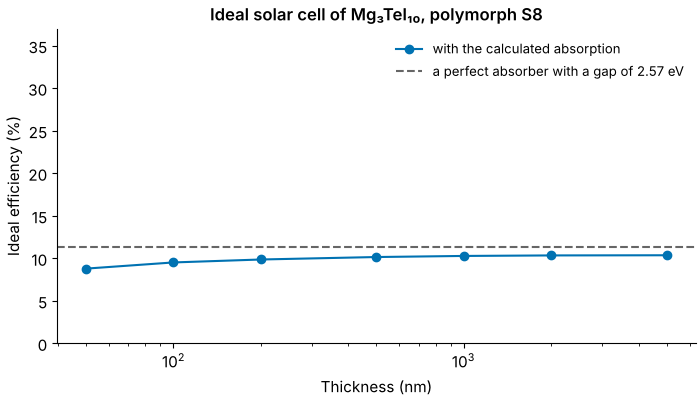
An ideal solar cell's efficiency against the film's thickness, with two passes of the light and a perfect absorber's dark current.

#### Error bars

Each value was found again from the coarser mesh's spectrum, and with the gap raised by its own error bar. Its error bar is the root of the sum of the two changes' squares. That covers the sampling of the Brillouin zone alone, and not along a₃, where both meshes have the same count. The last column has each value with r²SCAN+rVV10's own gap, and so shows how much it hangs on the functional. Neither covers excitons, local fields or the lattice's motion.

|  | Finer mesh | Coarser mesh | Gap raised by its error bar | ± | With no shift |
| --- | --- | --- | --- | --- | --- |
| Mean electronic permittivity after the shift | 5.617 | 5.633 | 5.610 | 0.017 | 6.100 |
| Least principal permittivity | 5.409 | 5.416 | 5.402 | 0.010 | 5.841 |
| Greatest principal permittivity | 5.937 | 5.942 | 5.928 | 0.010 | 6.491 |
| Mean index at 589 nm | 2.6937 | 2.6967 | 2.6885 | 0.0060 | – |
| Birefringence at 589 nm without local fields | 0.2593 | 0.2572 | 0.2566 | 0.0034 | – |
| Energy at which absorption first reaches 1 per µm (eV) | 2.616 | 2.628 | 2.625 | 0.015 | 2.152 |
| Absorption 0.5 eV above the least direct gap (1/µm) | 38.22 | 35.15 | 38.25 | 3.07 | 31.87 |
| Absorption 1 eV above the least direct gap (1/µm) | 51.33 | 47.66 | 51.48 | 3.67 | 44.31 |
| Ideal solar efficiency of a 500 nm film (%) | 10.15 | 9.89 | 9.99 | 0.31 | 19.03 |
| Ideal solar efficiency of a 2 µm film (%) | 10.34 | 10.05 | 10.19 | 0.33 | 19.35 |
| Solar limit of a perfect absorber with the same gap (%) | 11.32 | 11.32 | 11.16 | 0.17 | 20.72 |
| Reflectance at 589 nm (%) | 21.01 | 21.05 | 20.94 | 0.08 | 27.98 |

The error bar of HSE06's gaps is the 0.0086 eV between its two meshes, and covers the mesh alone.

#### Limits

The shift rests on HSE06. Another hybrid can give another gap, which the error bars don't cover.

The exciton's radius is too small for the hydrogen model, so its binding is only a rough size.

Local fields differ between the axes, so they can change the birefringence by far more than its error bar here. A self-consistent response to a field includes them, and this spectrum doesn't.

```

that is more than the sum rule allowed for, which gave no true bound
local fields are still left out, and the other values, tables and pictures keep the first bands
wall time: 784 s on 16 CPU cores (AMD EPYC)
```

Further known sources of error: the limited number of empty bands.

## Carrier masses of Mg3TeI10 (S8)

The bands are VASP's, in r²SCAN, with a Hubbard U where the polymorph has one.

The values are those of state S8, which stands for the polymorph.

### The bands

The cell, in Å, is the one relaxed in r²SCAN+rVV10, with 28 atoms. Tensors below are in its Cartesian frame, directions in square brackets are the nearest short multiples of its vectors, within 8°, and k-points are fractions of its reciprocal vectors.

```
   -7.2239     0.0000     0.0055
   -3.6119    10.4394     0.0027
    2.4450     0.0000   -13.8120
```

The density was found in r²SCAN without spin–orbit coupling, in VASP, with plane waves to 500 eV on a 4×4×2 mesh. rVV10, which serves the forces, is left out.

VASP printed these iterations, with the energy, its change and the residuals:

```
       N       E                     dE             d eps       ncg     rms          rms(c)
DAV:   1    -0.590278324618E+03   -0.59028E+03   -0.57286E+00  3375   0.691E+00    0.552E+00
DAV:   2    -0.590092972387E+03    0.18535E+00   -0.57031E-01  3810   0.195E+00    0.676E+00
DAV:   3    -0.590094330398E+03   -0.13580E-02   -0.66200E-02  4380   0.523E-01    0.552E+00
DAV:   4    -0.590070655202E+03    0.23675E-01   -0.48774E-02  3795   0.555E-01    0.171E+00
DAV:   5    -0.590071665600E+03   -0.10104E-02   -0.17497E-02  4110   0.264E-01    0.652E-01
DAV:   6    -0.590071521572E+03    0.14403E-03   -0.61507E-04  4110   0.593E-02    0.508E-01
DAV:   7    -0.590071352366E+03    0.16921E-03   -0.43257E-04  4110   0.543E-02    0.225E-01
DAV:   8    -0.590071375534E+03   -0.23168E-04   -0.46370E-04  4005   0.470E-02    0.126E-01
DAV:   9    -0.590071364748E+03    0.10786E-04   -0.65617E-05  2325   0.221E-02    0.766E-02
DAV:  10    -0.590071367227E+03   -0.24789E-05   -0.21587E-05  2310   0.106E-02
   1 F= -.59007137E+03 E0= -.59007137E+03  d E =-.636514E-21
```

Transport needs the bands' slopes within a few kT of each edge, which a uniform mesh smooths over where a valley is narrow. So the levels were found on a 6×6×4 mesh, and its spacing was then halved, up to three times, wherever a band bends sharply near an edge. That gave 70 distinct k-points, 47 of them on the uniform mesh. 27 valence and 6 conduction bands come within 1.2 eV of the edges, and BoltzTraP2 fitted each by a Fourier series that reaches 116 Å in real space. The density, the levels and the fit took 596 s on 60 CPUs (Intel Xeon).

These are the levels in eV that VASP returned at those k-points, beginning with the nearest to either edge. V1 is the highest valence level and C1 the lowest conduction level.

| k | V3 | V2 | V1 | C1 | C2 | C3 |
| --- | --- | --- | --- | --- | --- | --- |
| (0.25, 0.083, 0.25) | 1.9262 | 2.0071 | 2.1089 | 4.2008 | 4.2939 | 4.5228 |
| (0, 0, 0.5) | 1.9938 | 2.0429 | 2.1110 | 4.3243 | 4.3250 | 4.3329 |
| (0.25, 0.083, 0.375) | 1.9131 | 2.0084 | 2.1085 | 4.2037 | 4.2903 | 4.5231 |
| (0, 0, 0.25) | 1.9985 | 2.0565 | 2.1050 | 4.3206 | 4.3241 | 4.3386 |
| (0.167, 0, 0.25) | 1.9836 | 2.0257 | 2.1000 | 4.2116 | 4.3427 | 4.4658 |
| (0.333, 0.167, 0.375) | 1.8711 | 2.0053 | 2.1009 | 4.2258 | 4.2529 | 4.5055 |
| (0.25, 0.083, 0.5) | 1.9055 | 2.0169 | 2.1000 | 4.2137 | 4.2904 | 4.5245 |
| (0.333, 0.167, 0.25) | 1.8864 | 2.0014 | 2.0995 | 4.2233 | 4.2602 | 4.5008 |
| (0.333, 0.083, 0.25) | 1.8990 | 1.9962 | 2.0844 | 4.2151 | 4.2821 | 4.4876 |
| (0.333, 0.083, 0.375) | 1.8868 | 2.0004 | 2.0853 | 4.2157 | 4.2773 | 4.4907 |
| (0.333, 0, 0.25) | 1.9241 | 1.9800 | 2.0448 | 4.2158 | 4.3190 | 4.4713 |
| (0, 0, 0) | 2.0062 | 2.0734 | 2.0970 | 4.3183 | 4.3221 | 4.3440 |
| (0.333, 0.167, 0.5) | 1.8601 | 2.0139 | 2.0924 | 4.2356 | 4.2524 | 4.5126 |
| (0.167, 0, 0.5) | 1.9736 | 2.0226 | 2.0922 | 4.2238 | 4.3439 | 4.4579 |
| (0.333, 0.083, 0.125) | 1.9048 | 2.0024 | 2.0746 | 4.2214 | 4.2906 | 4.4893 |
| (0.167, 0, 0) | 2.0002 | 2.0445 | 2.0847 | 4.2218 | 4.3449 | 4.4707 |
| (0.333, 0, 0.5) | 1.9021 | 1.9918 | 2.0403 | 4.2221 | 4.3189 | 4.4779 |
| (0.333, 0.083, 0.5) | 1.8817 | 2.0087 | 2.0775 | 4.2224 | 4.2798 | 4.4964 |
| (0.333, 0.167, 0.125) | 1.8890 | 2.0083 | 2.0886 | 4.2295 | 4.2697 | 4.5011 |
| (0.25, 0.083, −0.375) | 1.9134 | 2.0265 | 2.0881 | 4.2249 | 4.2935 | 4.5265 |
| (0.25, 0.083, −0.125) | 1.9446 | 2.0480 | 2.0770 | 4.2281 | 4.3015 | 4.5286 |
| (0.333, 0, 0) | 1.9318 | 1.9893 | 2.0451 | 4.2288 | 4.3327 | 4.4774 |
| (0.25, 0.083, −0.25) | 1.9389 | 2.0386 | 2.0785 | 4.2309 | 4.2978 | 4.5283 |
| (0.333, 0.083, −0.375) | 1.9082 | 2.0188 | 2.0672 | 4.2313 | 4.2874 | 4.5016 |
| (0, 0.167, 0.5) | 1.9582 | 2.0266 | 2.0803 | 4.2962 | 4.3329 | 4.3507 |
| (0.167, 0, −0.25) | 1.9845 | 2.0294 | 2.0792 | 4.2334 | 4.3455 | 4.4631 |
| (0.333, 0.167, −0.375) | 1.9021 | 2.0259 | 2.0792 | 4.2470 | 4.2581 | 4.5179 |
| (0.333, 0, −0.25) | 1.9175 | 1.9946 | 2.0510 | 4.2344 | 4.3327 | 4.4836 |
| (0.333, 0.083, −0.25) | 1.9202 | 2.0258 | 2.0633 | 4.2374 | 4.2947 | 4.5036 |
| (0.333, 0.083, −0.125) | 1.9153 | 2.0248 | 2.0632 | 4.2375 | 4.2981 | 4.5008 |
| (0.333, 0.167, 0) | 1.8829 | 2.0260 | 2.0743 | 4.2408 | 4.2747 | 4.5064 |
| (0.417, 0.167, 0.375) | 1.9039 | 1.9867 | 2.0731 | 4.2510 | 4.2929 | 4.4493 |
| (0, 0.167, 0.25) | 1.9589 | 2.0381 | 2.0727 | 4.2971 | 4.3353 | 4.3430 |
| (0.417, 0.167, 0.25) | 1.9276 | 1.9845 | 2.0696 | 4.2571 | 4.2919 | 4.4450 |
| (0.167, 0.333, 0.25) | 1.9110 | 2.0233 | 2.0483 | 4.2439 | 4.3150 | 4.4414 |
| (0.333, 0.167, −0.25) | 1.9120 | 2.0392 | 2.0683 | 4.2532 | 4.2661 | 4.5182 |
| (0.417, 0.167, 0.5) | 1.8701 | 1.9920 | 2.0681 | 4.2518 | 4.2996 | 4.4564 |
| (0.333, 0.167, −0.125) | 1.8938 | 2.0405 | 2.0658 | 4.2506 | 4.2728 | 4.5135 |
| (0.167, 0.333, 0) | 1.9351 | 2.0295 | 2.0595 | 4.2488 | 4.3134 | 4.4446 |
| (0, 0.167, 0) | 1.9922 | 2.0578 | 2.0626 | 4.2975 | 4.3337 | 4.3399 |
| (0.167, 0.5, 0) | 1.9298 | 1.9986 | 2.0618 | 4.2647 | 4.2853 | 4.4791 |
| (0.167, 0.5, 0.25) | 1.9039 | 1.9615 | 2.0594 | 4.2670 | 4.2826 | 4.4813 |
| (0.417, 0.167, 0.125) | 1.9280 | 1.9846 | 2.0594 | 4.2653 | 4.2970 | 4.4463 |
| (0.417, 0.167, −0.375) | 1.8852 | 2.0016 | 2.0586 | 4.2595 | 4.3070 | 4.4620 |
| (0.167, 0.5, 0.5) | 1.8897 | 1.9060 | 2.0579 | 4.2663 | 4.3005 | 4.4918 |
| (0.167, 0.5, −0.25) | 1.9071 | 1.9443 | 2.0573 | 4.2636 | 4.3036 | 4.4888 |
| (0.167, 0.333, 0.5) | 1.8950 | 2.0026 | 2.0436 | 4.2589 | 4.3150 | 4.4449 |
| (0.417, 0.167, −0.25) | 1.8800 | 2.0063 | 2.0503 | 4.2686 | 4.3102 | 4.4631 |
| (0.333, −0.333, 0) | 1.8721 | 1.9516 | 2.0502 | 4.3449 | 4.3651 | 4.4504 |
| (0.167, 0.333, −0.25) | 1.9158 | 2.0053 | 2.0478 | 4.2635 | 4.3130 | 4.4481 |
| (0.5, 0, 0.5) | 1.9280 | 1.9414 | 1.9874 | 4.2677 | 4.3978 | 4.4370 |
| (0.5, 0, 0.25) | 1.9172 | 1.9549 | 1.9998 | 4.2703 | 4.3862 | 4.4570 |
| (0.333, 0.5, 0.25) | 1.9026 | 1.9458 | 1.9927 | 4.2708 | 4.3654 | 4.4643 |
| (0.333, 0.5, 0) | 1.8950 | 1.9306 | 2.0419 | 4.2784 | 4.3760 | 4.4612 |
| (0, 0.5, 0.5) | 1.8851 | 1.9596 | 1.9664 | 4.2718 | 4.2984 | 4.4914 |
| (0.5, 0, 0) | 1.9310 | 1.9558 | 1.9841 | 4.2735 | 4.3728 | 4.4781 |
| (0, 0.333, 0.5) | 1.9461 | 1.9848 | 1.9921 | 4.2766 | 4.3125 | 4.4195 |
| (0.333, 0.5, 0.5) | 1.8811 | 1.9415 | 1.9910 | 4.2767 | 4.3672 | 4.4656 |
| (0, 0.5, 0.25) | 1.9421 | 1.9503 | 1.9651 | 4.2783 | 4.2966 | 4.4691 |
| (0, 0.333, 0) | 1.9504 | 1.9751 | 2.0338 | 4.2825 | 4.3137 | 4.3846 |
| (0, 0.333, 0.25) | 1.9424 | 1.9767 | 1.9985 | 4.2802 | 4.3128 | 4.4020 |
| (0.333, 0.5, −0.25) | 1.8762 | 1.9244 | 2.0325 | 4.2835 | 4.3778 | 4.4626 |
| (0.333, −0.333, −0.25) | 1.8339 | 1.9436 | 2.0297 | 4.3581 | 4.3631 | 4.4384 |
| (0, 0.5, 0) | 1.9421 | 1.9650 | 2.0237 | 4.2845 | 4.2938 | 4.4468 |
| (0.5, 0.167, 0.5) | 1.8860 | 1.9507 | 2.0280 | 4.2899 | 4.3948 | 4.4220 |
| (0.5, 0.167, 0.25) | 1.9488 | 1.9669 | 2.0215 | 4.2932 | 4.3851 | 4.4198 |
| (0.5, 0.167, −0.25) | 1.8668 | 1.9503 | 2.0208 | 4.3043 | 4.3923 | 4.4304 |
| (0.5, 0.167, 0) | 1.9444 | 1.9567 | 2.0119 | 4.3067 | 4.3776 | 4.4329 |
| (0.333, −0.333, 0.25) | 1.8420 | 1.9373 | 2.0113 | 4.3378 | 4.3568 | 4.4579 |
| (0.333, −0.333, 0.5) | 1.8423 | 1.9293 | 2.0010 | 4.3507 | 4.3554 | 4.4452 |

BoltzTraP2 returned 2.1146 eV for the valence band's top and 4.1987 eV for the conduction band's bottom. Their difference is a gap of 2.084 eV, against 2.098 eV in the run that relaxed the cell, which had rVV10 and other settings. A semilocal gap is too narrow, and a hybrid functional widens it by mixing in exact exchange. In separate runs in our DFT code, the dielectric-dependent hybrid of r²SCAN made this state's gap 0.983 eV wider than r²SCAN did, so for transport the two sides were moved that much further apart. That matters only for carriers that heat excites across it, and leaves the masses as they are.

A series can swing between its points, so 36 further k-points beside the edges were calculated and kept out of the fit:

| k | V1 calculated | V1 fitted | C1 calculated | C1 fitted |
| --- | --- | --- | --- | --- |
| (−0.005, 0.002, 0.018) | 2.0970 | 2.0969 | 4.3151 | 4.3181 |
| (0.026, 0.007, 0.013) | 2.0962 | 2.0967 | 4.2942 | 4.3133 |
| (0.016, 0.063, −0.048) | 2.0934 | 2.0919 | 4.3038 | 4.3127 |
| (0.068, 0.03, −0.088) | 2.0918 | 2.0933 | 4.2633 | 4.2920 |
| (−0.005, 0.002, 0.268) | 2.1056 | 2.1055 | 4.3193 | 4.3209 |
| (0.026, 0.007, 0.263) | 2.1050 | 2.1077 | 4.2945 | 4.3140 |
| (0.016, 0.063, 0.202) | 2.0996 | 2.1002 | 4.3035 | 4.3123 |
| (0.068, 0.03, 0.162) | 2.1007 | 2.1039 | 4.2575 | 4.2861 |
| (−0.005, 0.002, −0.482) | 2.1109 | 2.1110 | 4.3195 | 4.3240 |
| (0.026, 0.007, −0.487) | 2.1096 | 2.1107 | 4.2997 | 4.3191 |
| (0.016, 0.063, 0.452) | 2.1070 | 2.1090 | 4.3073 | 4.3162 |
| (0.068, 0.03, 0.412) | 2.1051 | 2.1116 | 4.2626 | 4.2908 |
| (0.162, 0.002, 0.018) | 2.0874 | 2.0867 | 4.2211 | 4.2222 |
| (0.193, 0.007, 0.013) | 2.0826 | 2.0839 | 4.2182 | 4.2136 |
| (0.183, 0.063, −0.048) | 2.0891 | 2.0863 | 4.2201 | 4.2199 |
| (0.235, 0.03, −0.088) | 2.0721 | 2.0761 | 4.2261 | 4.2210 |
| (0.162, 0.002, 0.268) | 2.1013 | 2.1016 | 4.2126 | 4.2139 |
| (0.193, 0.007, 0.263) | 2.0990 | 2.0987 | 4.2068 | 4.2036 |
| (0.183, 0.063, 0.202) | 2.1103 | 2.1084 | 4.2045 | 4.2040 |
| (0.235, 0.03, 0.162) | 2.0933 | 2.0930 | 4.2058 | 4.2006 |
| (0.162, 0.002, −0.482) | 2.0926 | 2.0925 | 4.2256 | 4.2267 |
| (0.193, 0.007, −0.487) | 2.0893 | 2.0891 | 4.2208 | 4.2171 |
| (0.183, 0.063, 0.452) | 2.1074 | 2.1060 | 4.2124 | 4.2122 |
| (0.235, 0.03, 0.412) | 2.0951 | 2.0951 | 4.2090 | 4.2051 |
| (0.329, 0.002, 0.268) | 2.0493 | 2.0485 | 4.2143 | 4.2138 |
| (0.359, 0.007, 0.263) | 2.0340 | 2.0355 | 4.2211 | 4.2235 |
| (0.349, 0.063, 0.202) | 2.0661 | 2.0664 | 4.2189 | 4.2201 |
| (0.401, 0.03, 0.162) | 2.0167 | 2.0239 | 4.2378 | 4.2429 |
| (0.329, 0.002, −0.482) | 2.0428 | 2.0433 | 4.2225 | 4.2218 |
| (0.359, 0.007, −0.487) | 2.0323 | 2.0320 | 4.2259 | 4.2275 |
| (0.349, 0.063, 0.452) | 2.0666 | 2.0660 | 4.2196 | 4.2200 |
| (0.401, 0.03, 0.412) | 2.0228 | 2.0260 | 4.2332 | 4.2363 |
| (0.329, 0.169, 0.268) | 2.1014 | 2.1013 | 4.2208 | 4.2214 |
| (0.359, 0.174, 0.263) | 2.0934 | 2.0941 | 4.2370 | 4.2328 |
| (0.349, 0.23, 0.202) | 2.0855 | 2.0860 | 4.2258 | 4.2263 |
| (0.401, 0.197, 0.162) | 2.0721 | 2.0731 | 4.2679 | 4.2572 |

Over all the bands, weighted by how near each level is to its edge, the root mean square miss is 6.4 meV. The series overshoots the calculated edges by 4 meV at most.

### Valleys and band edges

A valley is a minimum of a band's distance from the gap. Minima with a barrier of under 15 meV between them count as one valley, which is placed at a point of symmetry if it holds one, and its depth is that of its lowest point. These lie within 0.3 eV of their edge. Copies are those that symmetry makes, less any that are joined in that way, and more copies or bands hold more carriers at the same energy.

| Carriers | k | Depth (eV) | Copies | Bands |
| --- | --- | --- | --- | --- |
| holes | (0, 0, 0.5) | 0.000 | 1 | 1 |
| holes | (0, 0, 0) | 0.041 | 1 | 1 |
| holes | (−0.117, −0.067, 0.028) | 0.091 | 2 | 1 |
| holes | (0, 0, 0) | 0.125 | 1 | 1 |
| holes | (0.5, 0.25, 0.139) | 0.154 | 2 | 1 |
| holes | (0, 0, 0) | 0.161 | 1 | 1 |
| holes | (0, 0, 0) | 0.219 | 1 | 1 |
| holes | (0.5, 0, 0.5) | 0.243 | 1 | 1 |
| holes | (0, −0.383, 0.139) | 0.286 | 1 | 1 |
| holes | (−0.333, −0.167, −0.472) | 0.296 | 2 | 1 |
| electrons | (0.217, 0.067, 0.222) | 0.000 | 2 | 1 |
| electrons | (0.333, 0.167, 0.444) | 0.053 | 2 | 1 |
| electrons | (0.15, −0.417, 0.167) | 0.073 | 2 | 1 |
| electrons | (0, 0, 0.5) | 0.134 | 1 | 1 |
| electrons | (0.467, −0.267, −0.306) | 0.209 | 2 | 1 |
| electrons | (0, 0, 0.5) | 0.248 | 1 | 1 |
| electrons | (0, 0.5, 0) | 0.264 | 1 | 1 |
| electrons | (0.5, 0, 0.5) | 0.284 | 1 | 1 |

The highest valence band is 0.15 eV wide among the calculated points, and the lowest conduction band 0.16 eV.

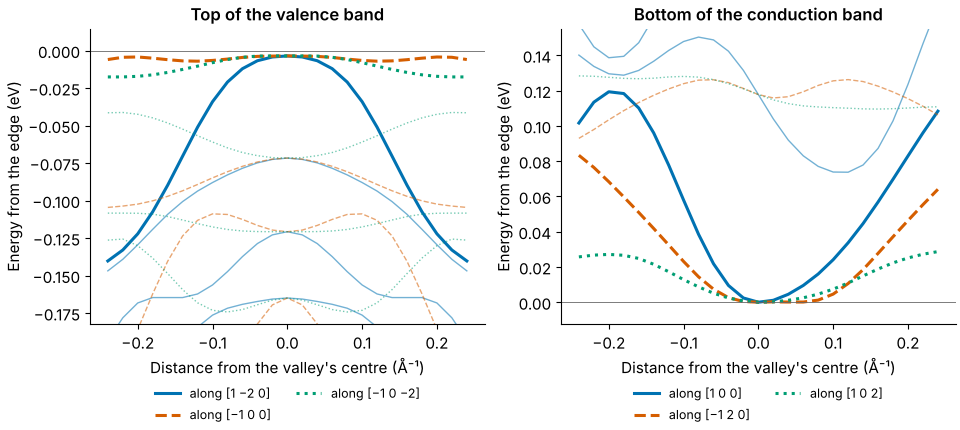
The interpolated bands of Mg3TeI10 (S8) near each edge, in r²SCAN, along the three principal axes of that side's conductivity. Thick lines are the band at the edge, and thin ones any of the next three that come into view. The two panels have their own scales.

The band at the holes' edge, in eV from that edge, through k = (0, 0, 0.5):

| Distance (Å⁻¹) | Along [1 −2 0] | Along [−1 0 0] | Along [−1 0 −2] |
| --- | --- | --- | --- |
| −0.24 | −0.1403 | −0.0060 | −0.0176 |
| −0.22 | −0.1330 | −0.0045 | −0.0176 |
| −0.20 | −0.1222 | −0.0043 | −0.0172 |
| −0.18 | −0.1075 | −0.0051 | −0.0162 |
| −0.16 | −0.0898 | −0.0061 | −0.0146 |
| −0.14 | −0.0704 | −0.0069 | −0.0126 |
| −0.12 | −0.0511 | −0.0071 | −0.0104 |
| −0.10 | −0.0341 | −0.0066 | −0.0081 |
| −0.08 | −0.0210 | −0.0057 | −0.0060 |
| −0.06 | −0.0121 | −0.0046 | −0.0045 |
| −0.04 | −0.0068 | −0.0039 | −0.0037 |
| −0.02 | −0.0043 | −0.0037 | −0.0036 |
| 0.00 | −0.0036 | −0.0036 | −0.0036 |
| 0.02 | −0.0043 | −0.0037 | −0.0036 |
| 0.04 | −0.0068 | −0.0039 | −0.0037 |
| 0.06 | −0.0121 | −0.0046 | −0.0045 |
| 0.08 | −0.0210 | −0.0057 | −0.0060 |
| 0.10 | −0.0341 | −0.0066 | −0.0081 |
| 0.12 | −0.0511 | −0.0071 | −0.0104 |
| 0.14 | −0.0704 | −0.0069 | −0.0126 |
| 0.16 | −0.0898 | −0.0061 | −0.0146 |
| 0.18 | −0.1075 | −0.0051 | −0.0162 |
| 0.20 | −0.1222 | −0.0043 | −0.0172 |
| 0.22 | −0.1330 | −0.0045 | −0.0176 |
| 0.24 | −0.1403 | −0.0060 | −0.0176 |

Its rise is its mean move away from the gap at ±0.04 Å⁻¹, and a parabola has m/mₑ = 3.81 eV Å² × k² over that rise. These masses are the fitted series' at this one point, and the next section's average over all the warm carriers. A rise that is smaller than the fit's miss of 6.4 meV gives only a rough one.

| Along | Rise (meV) | Mass (mₑ) |
| --- | --- | --- |
| [1 −2 0] | 3.20 | 1.9 |
| [−1 0 0] | 0.30 | 20 |
| [−1 0 −2] | 0.10 | flat |

The band at the electrons' edge, in eV from that edge, through k = (0.217, 0.067, 0.222):

| Distance (Å⁻¹) | Along [1 0 0] | Along [−1 2 0] | Along [1 0 2] |
| --- | --- | --- | --- |
| −0.24 | 0.1016 | 0.0833 | 0.0257 |
| −0.22 | 0.1134 | 0.0764 | 0.0267 |
| −0.20 | 0.1193 | 0.0683 | 0.0271 |
| −0.18 | 0.1183 | 0.0597 | 0.0266 |
| −0.16 | 0.1101 | 0.0509 | 0.0248 |
| −0.14 | 0.0960 | 0.0418 | 0.0215 |
| −0.12 | 0.0778 | 0.0325 | 0.0173 |
| −0.10 | 0.0579 | 0.0231 | 0.0128 |
| −0.08 | 0.0385 | 0.0144 | 0.0087 |
| −0.06 | 0.0218 | 0.0074 | 0.0051 |
| −0.04 | 0.0095 | 0.0026 | 0.0024 |
| −0.02 | 0.0024 | 0.0004 | 0.0007 |
| 0.00 | 0.0000 | 0.0000 | 0.0000 |
| 0.02 | 0.0011 | 0.0002 | 0.0002 |
| 0.04 | 0.0045 | 0.0001 | 0.0011 |
| 0.06 | 0.0095 | 0.0001 | 0.0025 |
| 0.08 | 0.0160 | 0.0012 | 0.0046 |
| 0.10 | 0.0241 | 0.0046 | 0.0074 |
| 0.12 | 0.0337 | 0.0106 | 0.0109 |
| 0.14 | 0.0446 | 0.0185 | 0.0149 |
| 0.16 | 0.0568 | 0.0277 | 0.0188 |
| 0.18 | 0.0697 | 0.0371 | 0.0223 |
| 0.20 | 0.0829 | 0.0463 | 0.0251 |
| 0.22 | 0.0960 | 0.0553 | 0.0272 |
| 0.24 | 0.1083 | 0.0640 | 0.0287 |

Its rises and masses are found in the same way. A rise that is smaller than the fit's miss gives only a rough mass.

| Along | Rise (meV) | Mass (mₑ) |
| --- | --- | --- |
| [1 0 0] | 7.00 | 0.87 |
| [−1 2 0] | 1.35 | 4.5 |
| [1 0 2] | 1.75 | 3.5 |

### Effective masses

The mass that counts for conduction averages over every valley and band that the carriers occupy. With one time τ between collisions, σ = ne²τ/m, so the calculated σ/τ and n give the tensor 1/m without any knowledge of τ.

For holes at 300 K, BoltzTraP2 returned these densities and conductivities, with σ/τ in 10¹⁶ S/(m s):

| Fermi level into the band (eV) | Holes per cm³ | xx | xy | xz | yy | yz | zz |
| --- | --- | --- | --- | --- | --- | --- | --- |
| −0.260 | 1.25×10¹⁶ | 0.0071 | 0.0000 | 0.0000 | 0.0201 | 0.0000 | 0.0029 |
| −0.240 | 2.70×10¹⁶ | 0.0154 | 0.0000 | 0.0000 | 0.0435 | 0.0000 | 0.0062 |
| −0.220 | 5.85×10¹⁶ | 0.0335 | 0.0000 | 0.0000 | 0.0944 | 0.0000 | 0.0135 |
| −0.200 | 1.27×10¹⁷ | 0.0727 | 0.0000 | 0.0000 | 0.2046 | 0.0000 | 0.0292 |
| −0.180 | 2.75×10¹⁷ | 0.1576 | 0.0000 | 0.0000 | 0.4434 | 0.0000 | 0.0633 |
| −0.160 | 5.96×10¹⁷ | 0.3415 | 0.0000 | 0.0001 | 0.9605 | 0.0000 | 0.1372 |
| −0.140 | 1.29×10¹⁸ | 0.7398 | 0.0001 | 0.0001 | 2.0795 | 0.0000 | 0.2970 |
| −0.120 | 2.79×10¹⁸ | 1.6017 | 0.0002 | 0.0003 | 4.4958 | 0.0001 | 0.6422 |
| −0.100 | 6.03×10¹⁸ | 3.4626 | 0.0004 | 0.0006 | 9.6904 | 0.0002 | 1.3841 |
| −0.080 | 1.30×10¹⁹ | 7.4623 | 0.0008 | 0.0013 | 20.7532 | 0.0003 | 2.9637 |
| −0.060 | 2.77×10¹⁹ | 15.9788 | 0.0017 | 0.0031 | 43.8531 | 0.0007 | 6.2619 |
| −0.040 | 5.81×10¹⁹ | 33.7712 | 0.0034 | 0.0085 | 90.2091 | 0.0013 | 12.8890 |

Between those rows, the 1.0×10¹⁷ holes per cm³ of a net doping of 10¹⁷ have this σ/τ, in the same unit:

```
    0.057288     0.000006     0.000011
    0.000006     0.161257     0.000003
    0.000011     0.000003     0.023027
```

Dividing by ne²/mₑ = 0.2818, also in that unit, gives 1/m in 1/mₑ:

```
    0.20330     0.00002     0.00004
    0.00002     0.57225     0.00001
    0.00004     0.00001     0.08172
```

Its principal masses are 1.7 along [−1 2 0], 4.9 along [−1 0 0] and 12 along [−1 0 −2]. The conductivity mass of grains side by side is their harmonic mean, 3.50 mₑ. The Fermi level lies 0.206 eV from the edge, inside the gap, where one parabolic band of free electrons would hold 8.64×10¹⁵ per cm³. The density-of-states mass is therefore (1.00×10¹⁷/8.64×10¹⁵)^(2/3) = 5.12 mₑ.

With four different tenths of the k-points left out of the fit, though never the two at the edges, the conductivity mass is 3.490, 3.517, 3.467 and 3.556. Its largest change, 0.056 mₑ, is taken as the error from the sampling.

For electrons at 300 K, BoltzTraP2 returned these densities and conductivities, with σ/τ in 10¹⁶ S/(m s):

| Fermi level into the band (eV) | Electrons per cm³ | xx | xy | xz | yy | yz | zz |
| --- | --- | --- | --- | --- | --- | --- | --- |
| −0.260 | 1.22×10¹⁶ | 0.0173 | 0.0000 | −0.0008 | 0.0132 | 0.0000 | 0.0019 |
| −0.240 | 2.63×10¹⁶ | 0.0375 | 0.0000 | −0.0017 | 0.0286 | 0.0000 | 0.0041 |
| −0.220 | 5.71×10¹⁶ | 0.0812 | 0.0000 | −0.0037 | 0.0620 | 0.0000 | 0.0090 |
| −0.200 | 1.24×10¹⁷ | 0.1761 | 0.0000 | −0.0080 | 0.1343 | 0.0000 | 0.0194 |
| −0.180 | 2.68×10¹⁷ | 0.3816 | 0.0000 | −0.0174 | 0.2911 | 0.0000 | 0.0421 |
| −0.160 | 5.81×10¹⁷ | 0.8269 | 0.0001 | −0.0377 | 0.6307 | 0.0000 | 0.0913 |
| −0.140 | 1.26×10¹⁸ | 1.7904 | 0.0002 | −0.0815 | 1.3658 | 0.0000 | 0.1974 |
| −0.120 | 2.72×10¹⁸ | 3.8716 | 0.0004 | −0.1759 | 2.9543 | 0.0000 | 0.4263 |
| −0.100 | 5.89×10¹⁸ | 8.3494 | 0.0009 | −0.3780 | 6.3750 | 0.0000 | 0.9160 |
| −0.080 | 1.27×10¹⁹ | 17.9009 | 0.0018 | −0.8042 | 13.6862 | 0.0001 | 1.9487 |
| −0.060 | 2.70×10¹⁹ | 37.9147 | 0.0037 | −1.6758 | 29.0686 | 0.0001 | 4.0610 |
| −0.040 | 5.66×10¹⁹ | 78.3751 | 0.0070 | −3.3488 | 60.4254 | 0.0001 | 8.1211 |

Between those rows, the 1.0×10¹⁷ electrons per cm³ of a net doping of 10¹⁷ have this σ/τ, in the same unit:

```
    0.142252     0.000015    -0.006484
    0.000015     0.108493     0.000001
   -0.006484     0.000001     0.015710
```

Dividing by ne²/mₑ = 0.2818, also in that unit, gives 1/m in 1/mₑ:

```
    0.50481     0.00005    -0.02301
    0.00005     0.38501     0.00000
   -0.02301     0.00000     0.05575
```

Its principal masses are 2.0 along [−1 0 0], 2.6 along [−1 2 0] and 18 along [−1 0 −2]. The conductivity mass of grains side by side is their harmonic mean, 3.17 mₑ. The Fermi level lies 0.206 eV from the edge, inside the gap, where one parabolic band of free electrons would hold 8.85×10¹⁵ per cm³. The density-of-states mass is therefore (1.00×10¹⁷/8.85×10¹⁵)^(2/3) = 5.04 mₑ.

With four different tenths of the k-points left out of the fit, though never the two at the edges, the conductivity mass is 3.162, 3.181, 3.091 and 3.229. Its largest change, 0.082 mₑ, is taken as the error from the sampling. BoltzTraP2's four fits and sums, for both carriers, took 11 s on 4 CPUs (AMD EPYC).

Hotter carriers reach further from the edge, where a band is no longer a parabola and other valleys begin:

| Carriers | T (K) | Lightest | Middle | Heaviest | Conductivity mass | Density-of-states mass |
| --- | --- | --- | --- | --- | --- | --- |
| holes | 300 | 1.75 | 4.92 | 12.2 | 3.50 | 5.12 |
| holes | 600 | 3.31 | 5.53 | 16.4 | 5.52 | 5.38 |
| holes | 900 | 5.05 | 6.55 | 18.4 | 7.41 | 5.33 |
| electrons | 300 | 1.98 | 2.60 | 18.3 | 3.17 | 5.04 |
| electrons | 600 | 3.16 | 4.04 | over 30 | 5.13 | 5.03 |
| electrons | 900 | 4.20 | 5.69 | over 30 | 7.03 | 4.74 |

### The undoped crystal

A band holds carriers as N = 2(m kT/2πħ²)^(3/2) levels at its edge would, with m the density-of-states mass above. Heat then excites nᵢ = √(N_c N_v) exp(−E_g/2kT) of each kind. The gap is 2.084 + 0.983 = 3.067 eV, with the correction from the dielectric-dependent hybrid of r²SCAN, and is kept at its value for atoms at rest. Hybrids differ in how much exact exchange they mix in, and so in the gap. In the calculation of this polymorph's optics, HSE06 widens it by 2.566 − 2.098 = 0.468 eV. That would multiply nᵢ at 300 K by exp((0.983 − 0.468) eV/2kT), which is about 21000, and shows how uncertain nᵢ is.

| T (K) | N_c (per cm³) | N_v (per cm³) | E_g/2kT | nᵢ (per cm³) | Fermi level above the valence top (eV) |
| --- | --- | --- | --- | --- | --- |
| 300 | 2.84×10²⁰ | 2.91×10²⁰ | 59.32 | 4.96×10⁻⁶ | 1.534 |
| 600 | 8.02×10²⁰ | 8.86×10²⁰ | 29.66 | 1.11×10⁸ | 1.536 |
| 900 | 1.35×10²¹ | 1.60×10²¹ | 19.77 | 3.80×10¹² | 1.540 |

### Limits

A mass's error bar is its largest change when a tenth of the k-points is left out of the fit. That covers the sampling alone, and not the functional or the model. Two of the holes' bands meet within 0.1 eV of the edge. The series rounds such a crossing, which can move the mass by more than its error bar. Spin–orbit coupling is left out of S8, though heavy elements make up much of a band edge in the run that relaxed the cell, so that side's mass is uncertain. No Boltzmann mobility is given for holes. The holes' conductivity mass is over 3 electron masses, so they would go only about an atomic spacing between collisions, and band transport doesn't describe them. No Boltzmann mobility is given for electrons. The electrons' conductivity mass is over 3 electron masses, so they would go only about an atomic spacing between collisions, and band transport doesn't describe them. Whether the crystal can be doped is a question for its defects.

## Thermoelectric transport in Mg3TeI10 (S8)

The bands are VASP's, in r²SCAN, with a Hubbard U where the polymorph has one.

The values are those of state S8, which stands for the polymorph. The bands, and any rates of scattering, are those of the calculation of the carriers.

### From the bands alone

The Seebeck coefficient S is the mean entropy that a carrier takes with it, over its charge. It depends on how the time between collisions changes with energy, and not on its size, so with few carriers, all of one kind, the bands nearly settle it. Rigid bands are filled to each doping. Two simple models show how much it hangs on the scattering: one time for all carriers, and a rate in proportion to the density of states, as sound waves give. σ/τ is the conductivity for each second of that one time. A mean S is tr(σS)/tr σ, in which each direction counts by its conductivity, so off-diagonal terms can put it outside the three entries shown. The second model's rate can turn the sign of S, which is that model's doing and no prediction. Where heat excites about as many carriers as the doping gives, electrons and holes cancel in S, which then hangs on the gap and on the ratio of their times.

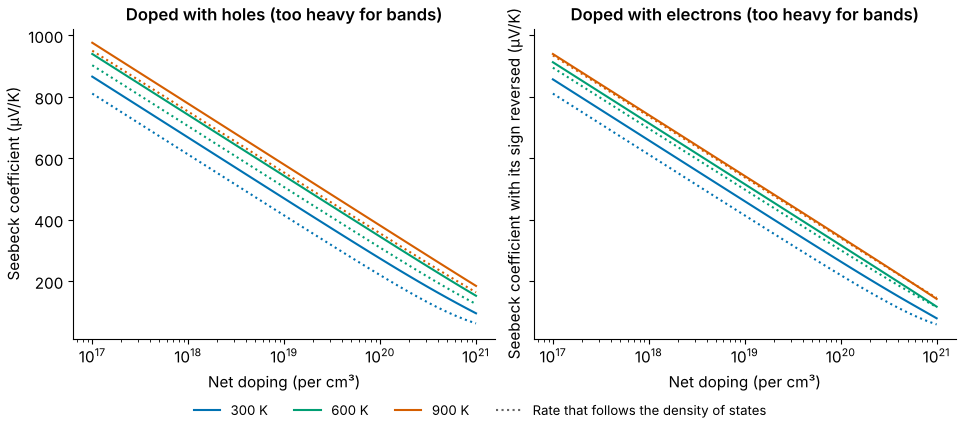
The Seebeck coefficient of Mg3TeI10 (S8) from its bands alone, for grains side by side. Solid lines give every carrier the same time between collisions, and dotted ones a rate of scattering in proportion to the density of states. Where the carriers are too heavy for bands, the values are only formal.

With holes, which are too heavy for band transport, so that these are formal values, BoltzTraP2's sums give the following, with S in μV/K:

| T (K) | Net doping per cm³ | Fermi level into the band (eV) | S xx | S yy | S zz | Mean S | Mean S in the second model | σ/τ (S/(m s)) |
| --- | --- | --- | --- | --- | --- | --- | --- | --- |
| 300 | 10¹⁷ | −0.206 | +924 | +845 | +868 | +866 | +811 | 8.05×10¹⁴ |
| 300 | 3×10¹⁷ | −0.178 | +830 | +751 | +773 | +772 | +716 | 2.42×10¹⁵ |
| 300 | 10¹⁸ | −0.147 | +726 | +647 | +670 | +668 | +613 | 8.05×10¹⁵ |
| 300 | 3×10¹⁸ | −0.118 | +632 | +552 | +575 | +573 | +518 | 2.41×10¹⁶ |
| 300 | 10¹⁹ | −0.087 | +528 | +449 | +472 | +470 | +415 | 8.02×10¹⁶ |
| 300 | 3×10¹⁹ | −0.058 | +433 | +354 | +379 | +376 | +321 | 2.38×10¹⁷ |
| 300 | 10²⁰ | −0.025 | +328 | +252 | +282 | +274 | +220 | 7.71×10¹⁷ |
| 300 | 3×10²⁰ | +0.009 | +231 | +162 | +201 | +185 | +135 | 2.14×10¹⁸ |
| 300 | 10²¹ | +0.057 | +117 | +77 | +123 | +96 | +63 | 5.64×10¹⁸ |
| 600 | 10¹⁷ | −0.470 | +970 | +915 | +975 | +940 | +903 | 5.11×10¹⁴ |
| 600 | 3×10¹⁷ | −0.413 | +876 | +820 | +880 | +845 | +809 | 1.53×10¹⁵ |
| 600 | 10¹⁸ | −0.351 | +772 | +716 | +776 | +742 | +705 | 5.11×10¹⁵ |
| 600 | 3×10¹⁸ | −0.294 | +677 | +622 | +682 | +647 | +610 | 1.53×10¹⁶ |
| 600 | 10¹⁹ | −0.232 | +574 | +518 | +578 | +543 | +507 | 5.10×10¹⁶ |
| 600 | 3×10¹⁹ | −0.174 | +479 | +423 | +484 | +449 | +412 | 1.52×10¹⁷ |
| 600 | 10²⁰ | −0.111 | +375 | +320 | +381 | +346 | +310 | 5.00×10¹⁷ |
| 600 | 3×10²⁰ | −0.050 | +280 | +226 | +290 | +252 | +219 | 1.44×10¹⁸ |
| 600 | 10²¹ | +0.025 | +176 | +125 | +195 | +153 | +126 | 4.20×10¹⁸ |
| 900 | 10¹⁷ | −0.751 | +1000 | +948 | +1014 | +976 | +951 | 3.80×10¹⁴ |
| 900 | 3×10¹⁷ | −0.666 | +905 | +853 | +920 | +882 | +856 | 1.14×10¹⁵ |
| 900 | 10¹⁸ | −0.572 | +802 | +750 | +816 | +778 | +752 | 3.80×10¹⁵ |
| 900 | 3×10¹⁸ | −0.487 | +707 | +655 | +721 | +684 | +658 | 1.14×10¹⁶ |
| 900 | 10¹⁹ | −0.394 | +603 | +551 | +618 | +580 | +554 | 3.80×10¹⁶ |
| 900 | 3×10¹⁹ | −0.308 | +509 | +457 | +523 | +485 | +459 | 1.14×10¹⁷ |
| 900 | 10²⁰ | −0.214 | +405 | +353 | +420 | +382 | +356 | 3.75×10¹⁷ |
| 900 | 3×10²⁰ | −0.125 | +310 | +258 | +326 | +287 | +263 | 1.09×10¹⁸ |
| 900 | 10²¹ | −0.019 | +206 | +154 | +224 | +185 | +164 | 3.33×10¹⁸ |

With four different tenths of the k-points left out of the fit, the mean S at 300 K and 10¹⁹ holes per cm³ is +469.3, +469.1, +468.8 and +466.9.

With electrons, which are too heavy for band transport, so that these are formal values, BoltzTraP2's sums give the following, with S in μV/K:

| T (K) | Net doping per cm³ | Fermi level into the band (eV) | S xx | S yy | S zz | Mean S | Mean S in the second model | σ/τ (S/(m s)) |
| --- | --- | --- | --- | --- | --- | --- | --- | --- |
| 300 | 10¹⁷ | −0.206 | −858 | −869 | −789 | −857 | −811 | 8.88×10¹⁴ |
| 300 | 3×10¹⁷ | −0.177 | −763 | −774 | −694 | −763 | −716 | 2.66×10¹⁵ |
| 300 | 10¹⁸ | −0.146 | −659 | −670 | −590 | −659 | −613 | 8.88×10¹⁵ |
| 300 | 3×10¹⁸ | −0.118 | −565 | −576 | −496 | −564 | −518 | 2.66×10¹⁶ |
| 300 | 10¹⁹ | −0.086 | −461 | −472 | −392 | −461 | −415 | 8.84×10¹⁶ |
| 300 | 3×10¹⁹ | −0.057 | −367 | −378 | −297 | −367 | −321 | 2.63×10¹⁷ |
| 300 | 10²⁰ | −0.024 | −265 | −275 | −195 | −264 | −220 | 8.49×10¹⁷ |
| 300 | 3×10²⁰ | +0.010 | −174 | −182 | −103 | −174 | −134 | 2.34×10¹⁸ |
| 300 | 10²¹ | +0.059 | −82 | −82 | −20 | −80 | −60 | 5.95×10¹⁸ |
| 600 | 10¹⁷ | −0.465 | −919 | −911 | −862 | −913 | −895 | 5.50×10¹⁴ |
| 600 | 3×10¹⁷ | −0.408 | −824 | −816 | −768 | −818 | −801 | 1.65×10¹⁵ |
| 600 | 10¹⁸ | −0.346 | −720 | −713 | −664 | −715 | −697 | 5.50×10¹⁵ |
| 600 | 3×10¹⁸ | −0.289 | −626 | −618 | −569 | −620 | −602 | 1.65×10¹⁶ |
| 600 | 10¹⁹ | −0.226 | −522 | −514 | −465 | −516 | −499 | 5.48×10¹⁶ |
| 600 | 3×10¹⁹ | −0.169 | −427 | −419 | −371 | −422 | −404 | 1.64×10¹⁷ |
| 600 | 10²⁰ | −0.105 | −324 | −315 | −267 | −318 | −302 | 5.35×10¹⁷ |
| 600 | 3×10²⁰ | −0.044 | −230 | −219 | −174 | −223 | −210 | 1.52×10¹⁸ |
| 600 | 10²¹ | +0.035 | −127 | −108 | −76 | −118 | −116 | 4.22×10¹⁸ |
| 900 | 10¹⁷ | −0.737 | −948 | −932 | −904 | −940 | −935 | 4.01×10¹⁴ |
| 900 | 3×10¹⁷ | −0.652 | −853 | −837 | −810 | −845 | −840 | 1.20×10¹⁵ |
| 900 | 10¹⁸ | −0.559 | −750 | −733 | −706 | −741 | −737 | 4.01×10¹⁵ |
| 900 | 3×10¹⁸ | −0.474 | −655 | −638 | −611 | −647 | −642 | 1.20×10¹⁶ |
| 900 | 10¹⁹ | −0.380 | −551 | −535 | −507 | −543 | −538 | 4.00×10¹⁶ |
| 900 | 3×10¹⁹ | −0.294 | −457 | −440 | −413 | −448 | −444 | 1.19×10¹⁷ |
| 900 | 10²⁰ | −0.199 | −353 | −336 | −309 | −344 | −340 | 3.93×10¹⁷ |
| 900 | 3×10²⁰ | −0.110 | −258 | −239 | −215 | −249 | −247 | 1.13×10¹⁸ |
| 900 | 10²¹ | +0.001 | −153 | −130 | −116 | −143 | −146 | 3.27×10¹⁸ |

With four different tenths of the k-points left out of the fit, the mean S at 300 K and 10¹⁹ electrons per cm³ is −461.0, −460.3, −455.2 and −460.5.

### Limits

The error bar on a Seebeck coefficient from the bands alone is its largest change when a tenth of the k-points is left out of the fit. That covers the sampling alone, and not the functional or the model. Two of the holes' bands meet within 0.1 eV of the edge. The series rounds such a crossing, which can move the mass by more than its error bar. Spin–orbit coupling is left out of S8, though heavy elements make up much of a band edge in the run that relaxed the cell, so that side's mass is uncertain. No power factor is given for holes. The holes' conductivity mass is over 3 electron masses, so they would go only about an atomic spacing between collisions, and band transport doesn't describe them. No power factor is given for electrons. The electrons' conductivity mass is over 3 electron masses, so they would go only about an atomic spacing between collisions, and band transport doesn't describe them. The holes are so heavy that they may hop, and the Seebeck coefficient of a band then doesn't apply. The electrons are so heavy that they may hop, and the Seebeck coefficient of a band then doesn't apply. The bands are taken as rigid, and as they are at 0 K. Whether the crystal can be doped so far, or survives these temperatures, isn't decided here.
